# Simulated properties of Si3SnHgSe9, polymorph F3

The nominal charges in Si3SnHgSe9 are Si +4, Sn +4, Hg +2 and Se -2. A structure search gave the polymorphs and their orderings their names. “The learned potential” is the interatomic potential of that search. Our DFT code, like VASP, is a plane-wave DFT code. These logs supplement a report on the compound, whose other calculations supply the inputs that aren't derived here.

F3-1, one ordering of polymorph F3, as relaxed in r²SCAN+rVV10 with no U, in fractional coordinates:
P-1; a 6.601, b 8.220, c 15.043, α 79.3, β 86.2, γ 79.3
Si 2i 0.382 0.307 0.432
Si 2i 0.822 0.769 0.149
Si 2i 0.698 0.514 0.361
Sn 2i 0.644 0.339 0.956
Hg 2i 0.604 0.040 0.296
Se 2i 0.897 0.501 0.232
Se 2i 0.191 0.299 0.566
Se 2i 0.973 0.747 0.011
Se 2i 0.648 0.434 0.660
Se 2i 0.543 0.651 0.889
Se 2i 0.071 0.026 0.794
Se 2i 0.737 0.891 0.625
Se 2i 0.476 0.866 0.130
Se 2i 0.735 0.246 0.443
Si has 4 Se at 2.25–2.31 Å; Sn has 4 Se at 2.55–2.57 Å; Hg has 2 Se at 2.48–2.50 Å.
By those neighbours, the Si polyhedra share corners and edges with one another and form isolated groups; the Sn polyhedra share edges with one another and form isolated groups; no two Hg share an anion. All the bonds between cations and anions together form a three-dimensional network.

A calculation below may use another cell or other axes, or relax the structure again.

## Charges and bonding of Si3SnHgSe9 in polymorph F3

Values are for ordering F3-1 (P-1) alone. It stands for 96% of this polymorph's weight at 300 K, which includes any orderings that have no DFT of their own.

Bader's analysis divides space at the surfaces across which the electron density has no gradient, so that each nucleus has a basin. The basins were found in the density of all electrons, rebuilt from the projector-augmented waves, with the weights of Yu and Trinkle in critic2. The smooth valence density was then added up in them, since a grid can't resolve the cusps at the nuclei.

The cell has 28 atoms, and these vectors in Å, which fix the axes x, y and z and all fractional coordinates: a₁ = (6.6012, -0.0070, 0.0028); a₂ = (1.5300, 8.0766, 0.0017); a₃ = (0.9960, 2.6548, 14.7732). The density is that of r²SCAN+rVV10 in VASP at 600 eV, on a 3×2×1 mesh of k-points, and is tabulated on a grid of 96×120×216 points.

```
       N       E                     dE             d eps       ncg     rms          rms(c)
DAV:   1    -0.465008865441E+03   -0.46501E+03   -0.50101E+00  1800   0.127E+01    0.412E+00
DAV:   2    -0.464932013728E+03    0.76852E-01   -0.41367E-01  1992   0.471E+00    0.297E+00
DAV:   3    -0.464937869706E+03   -0.58560E-02   -0.19944E-01  1976   0.213E+00    0.805E-01
DAV:   4    -0.464933417809E+03    0.44519E-02   -0.32816E-02  1936   0.121E+00    0.511E-01
DAV:   5    -0.464933811374E+03   -0.39356E-03   -0.51817E-03  1872   0.289E-01    0.194E-01
DAV:   6    -0.464933559860E+03    0.25151E-03   -0.94657E-04  1952   0.243E-01    0.422E-02
DAV:   7    -0.464933526542E+03    0.33318E-04   -0.11415E-04  1520   0.513E-02    0.355E-02
DAV:   8    -0.464933502302E+03    0.24241E-04   -0.94747E-06   896   0.324E-02    0.131E-02
DAV:   9    -0.464933501781E+03    0.52081E-06   -0.33594E-06   816   0.375E-02
   1 F= -.46493350E+03 E0= -.46493350E+03  d E =-.162234E-13
```

This is critic2's table, with the atoms in order of atomic number. Volumes are in bohr³, each of 0.14818 Å³. The last column has the valence electrons in each basin, and the columns cp, ncp and mult, which label the sites, aren't used. Nor are Pop and Lap, the sums of the whole density and its Laplacian, which the cusps spoil.

```
* Integrated atomic properties
# Integrable properties 1 to 4
# Id   cp   ncp   Name  Z   mult     Volume            Pop             Lap          electrons
  1    1    1      Si   14  --   6.12921856E+01  1.17999352E+01 -1.44839243E-01  1.92929939E+00
  2    2    2      Si   14  --   6.07073075E+01  1.18994679E+01 -6.69829623E-02  1.92080851E+00
  3    3    1      Si   14  --   6.12921856E+01  1.17999352E+01 -1.44839243E-01  1.92929939E+00
  4    4    2      Si   14  --   6.07073075E+01  1.18994679E+01 -6.69829624E-02  1.92080851E+00
  5    5    3      Si   14  --   6.11191798E+01  1.20788695E+01 -6.85888095E-01  1.92835034E+00
  6    6    3      Si   14  --   6.11191798E+01  1.20788695E+01 -6.85888095E-01  1.92835034E+00
  7    7    4      Se   34  --   2.46115683E+02  3.95167804E+01 -1.55456963E+00  7.04263910E+00
  8    8    4      Se   34  --   2.46115683E+02  3.95167804E+01 -1.55456963E+00  7.04263910E+00
  9    9    5      Se   34  --   2.29284288E+02  3.48604620E+01 -1.57607530E-01  7.03611464E+00
  10   10   6      Se   34  --   2.44286592E+02  3.33566947E+01  1.04525560E-01  6.82384503E+00
  11   11   5      Se   34  --   2.29284288E+02  3.48604620E+01 -1.57607530E-01  7.03611464E+00
  12   12   6      Se   34  --   2.44286592E+02  3.33566947E+01  1.04525562E-01  6.82384503E+00
  13   13   7      Se   34  --   2.37929557E+02  3.43043881E+01  1.89016742E-01  7.03932286E+00
  14   14   8      Se   34  --   2.43741427E+02  4.03215040E+01 -1.98154546E+00  6.63364505E+00
  15   15   7      Se   34  --   2.37929557E+02  3.43043881E+01  1.89016743E-01  7.03932286E+00
  16   16   8      Se   34  --   2.43741427E+02  4.03215040E+01 -1.98154546E+00  6.63364505E+00
  17   17   9      Se   34  --   2.42656921E+02  3.36076191E+01  1.31103463E+00  6.71764509E+00
  18   18   10     Se   34  --   2.44798508E+02  3.75834467E+01  3.18271744E-01  6.73868727E+00
  19   19   11     Se   34  --   2.36052853E+02  3.77488474E+01  2.52758717E+00  6.84156692E+00
  20   20   10     Se   34  --   2.44798508E+02  3.75834467E+01  3.18271744E-01  6.73868727E+00
  21   21   12     Se   34  --   2.27081947E+02  3.34675214E+01  1.72760719E+00  7.02470824E+00
  22   22   12     Se   34  --   2.27081947E+02  3.34675214E+01  1.72760719E+00  7.02470824E+00
  23   23   9      Se   34  --   2.42656921E+02  3.36076191E+01  1.31103463E+00  6.71764509E+00
  24   24   11     Se   34  --   2.36052853E+02  3.77488474E+01  2.52758716E+00  6.84156692E+00
  25   25   13     Sn   50  --   1.44899162E+02  4.69118637E+01 -4.72785891E-01  1.27430107E+01
  26   26   13     Sn   50  --   1.44899162E+02  4.69118637E+01 -4.72785891E-01  1.27430107E+01
  27   27   14     Hg   80  --   1.78027825E+02  9.01584197E+01 -1.11382422E+00  1.95803566E+01
  28   28   14     Hg   80  --   1.78027825E+02  9.01584197E+01 -1.11382422E+00  1.95803566E+01
------------------------------------------------------------------------------------------------
  Sum                            5.31598687E+03  9.95231640E+02 -3.01978442E-11  1.99999999E+02
```

critic2 took 10.0 s, reading the grids included, with 16 threads (AMD EPYC).

The basins hold 200.000 of the cell's 200 valence electrons, and fill 787.75 of its 787.75 Å³. An atom's charge is the valence count that the calculation gives it, less the electrons N in its basin. Its radius is that of a sphere of the basin's volume.

| Site | Atoms | Fractional position | Valence | N | Charge (e) | Volume (Å³) | Radius (Å) |
| --- | --- | --- | --- | --- | --- | --- | --- |
| Si1 | 2 | 0.382 0.307 0.432 | 4 | 1.929 | +2.071 | 9.08 | 1.29 |
| Si2 | 2 | 0.822 0.769 0.149 | 4 | 1.921 | +2.079 | 9.00 | 1.29 |
| Si3 | 2 | 0.698 0.514 0.361 | 4 | 1.928 | +2.072 | 9.06 | 1.29 |
| Sn | 2 | 0.644 0.339 0.956 | 14 | 12.743 | +1.257 | 21.47 | 1.72 |
| Hg | 2 | 0.604 0.040 0.296 | 20 | 19.580 | +0.420 | 26.38 | 1.85 |
| Se1 | 2 | 0.897 0.501 0.232 | 6 | 7.043 | -1.043 | 36.47 | 2.06 |
| Se2 | 2 | 0.191 0.299 0.566 | 6 | 7.036 | -1.036 | 33.98 | 2.01 |
| Se3 | 2 | 0.973 0.747 0.011 | 6 | 6.824 | -0.824 | 36.20 | 2.05 |
| Se4 | 2 | 0.648 0.434 0.660 | 6 | 7.039 | -1.039 | 35.26 | 2.03 |
| Se5 | 2 | 0.543 0.651 0.889 | 6 | 6.634 | -0.634 | 36.12 | 2.05 |
| Se6 | 2 | 0.071 0.026 0.794 | 6 | 6.718 | -0.718 | 35.96 | 2.05 |
| Se7 | 2 | 0.737 0.891 0.625 | 6 | 6.739 | -0.739 | 36.28 | 2.05 |
| Se8 | 2 | 0.476 0.866 0.130 | 6 | 6.842 | -0.842 | 34.98 | 2.03 |
| Se9 | 2 | 0.735 0.246 0.443 | 6 | 7.025 | -1.025 | 33.65 | 2.00 |

For an error bar the charges were found again in r²SCAN with lighter settings: 500 eV, a 2×2×1 mesh, a grid of 80×100×180 points and no rVV10.

```
* Integrated atomic properties
# Integrable properties 1 to 4
# Id   cp   ncp   Name  Z   mult     Volume            Pop             Lap          electrons
  1    1    1      Si   14  --   6.16139413E+01  1.14300881E+01  6.88066514E-02  1.94014249E+00
  2    2    2      Si   14  --   6.10228303E+01  1.27545227E+01 -4.67781891E-01  1.93159362E+00
  3    3    1      Si   14  --   6.16139413E+01  1.14300881E+01  6.88066514E-02  1.94014249E+00
  4    4    2      Si   14  --   6.10228303E+01  1.27545227E+01 -4.67781891E-01  1.93159362E+00
  5    5    3      Si   14  --   6.14319862E+01  1.22069286E+01 -4.66993818E-01  1.93878555E+00
  6    6    3      Si   14  --   6.14319862E+01  1.22069286E+01 -4.66993818E-01  1.93878555E+00
  7    7    4      Se   34  --   2.45968839E+02  3.54107748E+01  1.12297879E+00  7.03716835E+00
  8    8    4      Se   34  --   2.45968839E+02  3.54107748E+01  1.12297879E+00  7.03716835E+00
  9    9    5      Se   34  --   2.29139069E+02  3.58794563E+01  6.23044759E-01  7.03166513E+00
  10   10   6      Se   34  --   2.44185109E+02  3.38556792E+01  2.57816012E-01  6.82089163E+00
  11   11   5      Se   34  --   2.29139069E+02  3.58794563E+01  6.23044759E-01  7.03166513E+00
  12   12   6      Se   34  --   2.44185109E+02  3.38556792E+01  2.57816012E-01  6.82089163E+00
  13   13   7      Se   34  --   2.37804336E+02  3.42312225E+01  1.09337751E+00  7.03398254E+00
  14   14   8      Se   34  --   2.43556459E+02  3.33901715E+01 -2.30072425E-01  6.62806021E+00
  15   15   7      Se   34  --   2.37804336E+02  3.42312225E+01  1.09337751E+00  7.03398254E+00
  16   16   8      Se   34  --   2.43556459E+02  3.33901715E+01 -2.30072425E-01  6.62806021E+00
  17   17   9      Se   34  --   2.42525010E+02  3.31607212E+01 -6.21301669E-01  6.71564362E+00
  18   18   10     Se   34  --   2.44680364E+02  3.36919459E+01 -5.21857414E-01  6.73577146E+00
  19   19   11     Se   34  --   2.36002987E+02  3.34804971E+01  5.61065926E-03  6.84056767E+00
  20   20   10     Se   34  --   2.44680364E+02  3.36919459E+01 -5.21857414E-01  6.73577146E+00
  21   21   12     Se   34  --   2.26952769E+02  3.35101495E+01 -6.22642724E-01  7.01966189E+00
  22   22   12     Se   34  --   2.26952769E+02  3.35101495E+01 -6.22642724E-01  7.01966189E+00
  23   23   9      Se   34  --   2.42525010E+02  3.31607212E+01 -6.21301669E-01  6.71564362E+00
  24   24   11     Se   34  --   2.36002987E+02  3.34804971E+01  5.61065934E-03  6.84056767E+00
  25   25   13     Sn   50  --   1.45078096E+02  4.73128330E+01  3.17951057E-01  1.27470806E+01
  26   26   13     Sn   50  --   1.45078096E+02  4.73128330E+01  3.17951057E-01  1.27470806E+01
  27   27   14     Hg   80  --   1.78031640E+02  7.67061632E+01 -5.58935502E-01  1.95789825E+01
  28   28   14     Hg   80  --   1.78031640E+02  7.67061632E+01 -5.58935502E-01  1.95789825E+01
------------------------------------------------------------------------------------------------
  Sum                            5.31598687E+03  9.34042308E+02 -1.23696609E-11  1.99999995E+02
```

critic2 took 3.7 s, reading the grids included, with 16 threads (AMD EPYC).

Then they were found with those settings in the hybrid HSE06.

```
       N       E                     dE             d eps       ncg     rms          rms(c)
DAV:   1    -0.138959236325E+03   -0.13896E+03   -0.37914E+00  1528   0.972E+00    0.143E+00
DAV:   2    -0.139013507502E+03   -0.54271E-01   -0.41546E-01  1876   0.371E+00    0.175E+00
DAV:   3    -0.139008426525E+03    0.50810E-02   -0.24615E-02  1732   0.122E+00    0.143E+00
DAV:   4    -0.139006126363E+03    0.23002E-02   -0.91423E-03  1476   0.469E-01    0.112E+00
DAV:   5    -0.139005822760E+03    0.30360E-03   -0.28975E-03   940   0.356E-01    0.854E-01
DAV:   6    -0.139005681609E+03    0.14115E-03   -0.75504E-04   728   0.481E-01    0.642E-01
DAV:   7    -0.139005720473E+03   -0.38864E-04   -0.16463E-03   732   0.382E-01    0.482E-01
DAV:   8    -0.139005762355E+03   -0.41882E-04   -0.63819E-04   636   0.500E-01    0.362E-01
DAV:   9    -0.139005813848E+03   -0.51494E-04   -0.65069E-04   612   0.384E-01    0.271E-01
DAV:  10    -0.139005871772E+03   -0.57924E-04   -0.58234E-04   588   0.481E-01    0.203E-01
DAV:  11    -0.139005931241E+03   -0.59469E-04   -0.55336E-04   576   0.362E-01    0.152E-01
DAV:  12    -0.139005985271E+03   -0.54031E-04   -0.47609E-04   576   0.440E-01    0.114E-01
DAV:  13    -0.139006034571E+03   -0.49300E-04   -0.43414E-04   564   0.326E-01    0.857E-02
DAV:  14    -0.139006075708E+03   -0.41137E-04   -0.36184E-04   552   0.388E-01
   1 F= -.13900608E+03 E0= -.13900608E+03  d E =-.423031E-14
```

```
* Integrated atomic properties
# Integrable properties 1 to 4
# Id   cp   ncp   Name  Z   mult     Volume            Pop             Lap          electrons
  1    1    1      Si   14  --   6.15835124E+01  1.14415269E+01  5.65590713E-02  1.95177736E+00
  2    2    2      Si   14  --   6.11031960E+01  1.27681475E+01 -3.94030331E-01  1.94542673E+00
  3    3    1      Si   14  --   6.15838466E+01  1.14415415E+01  5.65238958E-02  1.95179166E+00
  4    4    2      Si   14  --   6.11033813E+01  1.27681541E+01 -3.94023288E-01  1.94543222E+00
  5    5    3      Si   14  --   6.14510173E+01  1.22188301E+01 -4.61503279E-01  1.95085728E+00
  6    6    3      Si   14  --   6.14516912E+01  1.22188540E+01 -4.61482572E-01  1.95088048E+00
  7    7    4      Se   34  --   2.46102501E+02  3.54075061E+01  1.09632519E+00  7.03375166E+00
  8    8    4      Se   34  --   2.46102309E+02  3.54074883E+01  1.09635191E+00  7.03374304E+00
  9    9    5      Se   34  --   2.29374072E+02  3.58781606E+01  5.96056611E-01  7.03021194E+00
  10   10   6      Se   34  --   2.44267557E+02  3.38540407E+01  2.22526164E-01  6.81892662E+00
  11   11   5      Se   34  --   2.29373751E+02  3.58781572E+01  5.96038167E-01  7.03020914E+00
  12   12   6      Se   34  --   2.44267353E+02  3.38540272E+01  2.22534196E-01  6.81891912E+00
  13   13   7      Se   34  --   2.37761140E+02  3.42236657E+01  9.96497466E-01  7.02637859E+00
  14   14   8      Se   34  --   2.44015658E+02  3.33964119E+01 -2.47585940E-01  6.63390871E+00
  15   15   7      Se   34  --   2.37761305E+02  3.42236770E+01  9.96706421E-01  7.02638669E+00
  16   16   8      Se   34  --   2.44015752E+02  3.33964162E+01 -2.47620888E-01  6.63391016E+00
  17   17   9      Se   34  --   2.42847839E+02  3.31644807E+01 -6.53687049E-01  6.71927916E+00
  18   18   10     Se   34  --   2.45146439E+02  3.36970444E+01 -5.13007518E-01  6.74068975E+00
  19   19   11     Se   34  --   2.36556212E+02  3.34853784E+01  4.46886347E-03  6.84511360E+00
  20   20   10     Se   34  --   2.45146688E+02  3.36970508E+01 -5.13163756E-01  6.74069657E+00
  21   21   12     Se   34  --   2.27035763E+02  3.35052703E+01 -6.35708933E-01  7.01459362E+00
  22   22   12     Se   34  --   2.27035547E+02  3.35052537E+01 -6.35756939E-01  7.01458207E+00
  23   23   9      Se   34  --   2.42848017E+02  3.31644775E+01 -6.53633992E-01  6.71928235E+00
  24   24   11     Se   34  --   2.36556357E+02  3.34853692E+01  4.49916596E-03  6.84511709E+00
  25   25   13     Sn   50  --   1.44074104E+02  4.72965145E+01  3.57077460E-01  1.27314999E+01
  26   26   13     Sn   50  --   1.44074718E+02  4.72966883E+01  3.57103741E-01  1.27315122E+01
  27   27   14     Hg   80  --   1.76673509E+02  7.66843168E+01 -4.24038661E-01  1.95575571E+01
  28   28   14     Hg   80  --   1.76673632E+02  7.66843114E+01 -4.24025173E-01  1.95575598E+01
------------------------------------------------------------------------------------------------
  Sum                            5.31598687E+03  9.34042761E+02  9.83435555E-13  1.99999995E+02
```

The error bar is the root of the sum of the squares of the two changes in each element's mean. It covers the settings and the choice between these two functionals, and not the choice of how to divide space.

| Element | First run (e) | Lighter settings (e) | HSE06 (e) | ± |
| --- | --- | --- | --- | --- |
| Si | +2.074 | +2.063 | +2.051 | 0.016 |
| Sn | +1.257 | +1.253 | +1.268 | 0.016 |
| Hg | +0.420 | +0.421 | +0.442 | 0.021 |
| Se | -0.878 | -0.874 | -0.874 | 0.004 |

Hirshfeld's rule divides space otherwise. It shares the density at each point among the atoms in proportion to their free, neutral densities, and usually gives smaller charges. Here it was applied to the smooth valence density of the first run.

```
* Integrated atomic properties
# Integrable properties 1 to 4
# Id   cp   ncp   Name  Z   mult     Volume            Pop             Lap          electrons
  1    1    1      Si   14  --   1.39629021E+02  1.37278833E+01  1.85719845E+00  3.82142692E+00
  2    2    2      Si   14  --   1.42318801E+02  1.38458229E+01  1.85855418E+00  3.83087038E+00
  3    3    1      Si   14  --   1.39629021E+02  1.37278833E+01  1.85719845E+00  3.82142692E+00
  4    4    2      Si   14  --   1.42318801E+02  1.38458229E+01  1.85855418E+00  3.83087038E+00
  5    5    3      Si   14  --   1.38845824E+02  1.40004280E+01  1.80544021E+00  3.81354092E+00
  6    6    3      Si   14  --   1.38845824E+02  1.40004280E+01  1.80544021E+00  3.81354092E+00
  7    7    4      Se   34  --   2.05401153E+02  3.85707994E+01 -9.22255875E-01  6.11484258E+00
  8    8    4      Se   34  --   2.05401153E+02  3.85707994E+01 -9.22255875E-01  6.11484258E+00
  9    9    5      Se   34  --   1.90150640E+02  3.39207429E+01 -8.82400700E-01  6.11473474E+00
  10   10   6      Se   34  --   2.07717045E+02  3.26407381E+01 -6.99103807E-01  6.12594941E+00
  11   11   5      Se   34  --   1.90150640E+02  3.39207429E+01 -8.82400700E-01  6.11473474E+00
  12   12   6      Se   34  --   2.07717045E+02  3.26407381E+01 -6.99103807E-01  6.12594941E+00
  13   13   7      Se   34  --   2.00552821E+02  3.33561855E+01 -8.70369100E-01  6.10920601E+00
  14   14   8      Se   34  --   2.11515264E+02  3.98449484E+01 -4.89616239E-01  6.17409610E+00
  15   15   7      Se   34  --   2.00552821E+02  3.33561855E+01 -8.70369100E-01  6.10920601E+00
  16   16   8      Se   34  --   2.11515264E+02  3.98449484E+01 -4.89616239E-01  6.17409610E+00
  17   17   9      Se   34  --   2.13520557E+02  3.30319288E+01 -3.37009256E-01  6.15892289E+00
  18   18   10     Se   34  --   2.13845007E+02  3.69880746E+01 -3.60579492E-01  6.16014620E+00
  19   19   11     Se   34  --   1.97712653E+02  3.70338067E+01 -7.10985343E-01  6.14417712E+00
  20   20   10     Se   34  --   2.13845007E+02  3.69880746E+01 -3.60579491E-01  6.16014620E+00
  21   21   12     Se   34  --   1.93028909E+02  3.25262201E+01 -8.30020260E-01  6.10154981E+00
  22   22   12     Se   34  --   1.93028909E+02  3.25262201E+01 -8.30020260E-01  6.10154981E+00
  23   23   9      Se   34  --   2.13520557E+02  3.30319288E+01 -3.37009256E-01  6.15892289E+00
  24   24   11     Se   34  --   1.97712653E+02  3.70338067E+01 -7.10985342E-01  6.14417712E+00
  25   25   13     Sn   50  --   2.13827217E+02  4.78605934E+01  1.07843851E+00  1.36573374E+01
  26   26   13     Sn   50  --   2.13827217E+02  4.78605934E+01  1.07843851E+00  1.36573374E+01
  27   27   14     Hg   80  --   1.89928524E+02  9.02676481E+01 -4.97291284E-01  1.96731992E+01
  28   28   14     Hg   80  --   1.89928524E+02  9.02676481E+01 -4.97291284E-01  1.96731992E+01
------------------------------------------------------------------------------------------------
  Sum                            5.31598687E+03  9.95231640E+02 -1.80941762E-10  1.99999999E+02
```

critic2 took 12.4 s, reading the grids included, with 16 threads (AMD EPYC).

| Element | Valence | Mean N | Hirshfeld charge (e) | Bader charge (e) |
| --- | --- | --- | --- | --- |
| Si | 4 | 3.822 | +0.178 | +2.074 |
| Sn | 14 | 13.657 | +0.343 | +1.257 |
| Hg | 20 | 19.673 | +0.327 | +0.420 |
| Se | 6 | 6.134 | -0.134 | -0.878 |

The nominal charges are oxidation states that were assumed with the composition, and not calculated, so they need not be this structure's. Against them the mean Bader charges are Si +2.07 for +4 (52%), Sn +1.26 for +4 (31%), Hg +0.42 for +2 (21%) and Se -0.88 for -2 (44%).

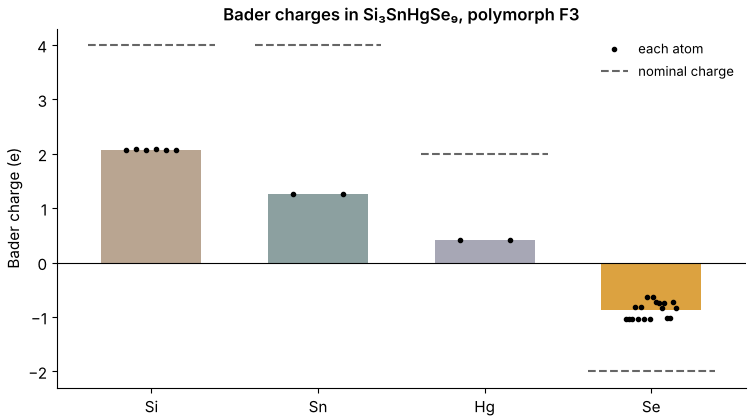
The Bader charge of each atom (dots) and each element's mean (bars), with the assumed nominal charges (dashed).

Neighbours are pairs with no third atom in the sphere that they span, and within 1.2 times either atom's nearest distance, with each distance scaled by the two covalent radii. A contact with under a fifth of the density of the densest one between the same elements is left out, as is one whose line dips twice. Along each pair's straight line the density of all electrons was interpolated, and its least value found. That lies close to the bond critical point of an unbent bond. It is low where closed shells touch, and higher where electrons are shared. Its place divides the distance into two radii.

| Pair | Distance (Å) | In the cell | Least density (e/Å³) | First radius (Å) | Second radius (Å) |
| --- | --- | --- | --- | --- | --- |
| Si1–Se7 | 2.254 | 2 | 0.666 | 0.81 | 1.44 |
| Si2–Se6 | 2.262 | 2 | 0.656 | 0.81 | 1.45 |
| Si3–Se4 | 2.276 | 2 | 0.642 | 0.82 | 1.46 |
| Si2–Se3 | 2.277 | 2 | 0.634 | 0.82 | 1.46 |
| Si3–Se1 | 2.280 | 2 | 0.634 | 0.82 | 1.46 |
| Si3–Se9 | 2.289 | 2 | 0.628 | 0.82 | 1.46 |
| Si2–Se8 | 2.296 | 2 | 0.612 | 0.83 | 1.47 |
| Si3–Se2 | 2.296 | 2 | 0.618 | 0.83 | 1.47 |
| Si1–Se4 | 2.300 | 2 | 0.619 | 0.85 | 1.45 |
| Si1–Se2 | 2.302 | 2 | 0.610 | 0.83 | 1.47 |
| Si2–Se1 | 2.303 | 2 | 0.609 | 0.83 | 1.47 |
| Si1–Se9 | 2.305 | 2 | 0.613 | 0.83 | 1.48 |
| Hg–Se6 | 2.485 | 2 | 0.578 | 1.27 | 1.22 |
| Hg–Se7 | 2.495 | 2 | 0.567 | 1.27 | 1.22 |
| Sn–Se3 | 2.551 | 2 | 0.499 | 1.22 | 1.33 |
| Sn–Se5 | 2.559 | 2 | 0.497 | 1.23 | 1.33 |
| Sn–Se5 | 2.562 | 2 | 0.495 | 1.23 | 1.33 |
| Sn–Se8 | 2.572 | 2 | 0.484 | 1.23 | 1.34 |

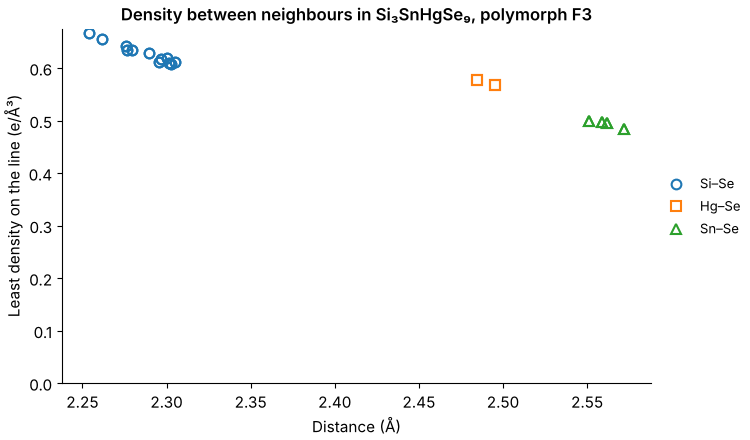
The least electron density on the straight line between each pair of neighbours, against their distance.

This is the density in e/Å³ along the densest contact of each pair of elements, against the share of the way from the first atom to the second.

| Share | Si–Se, 2.25 Å | Hg–Se, 2.48 Å | Sn–Se, 2.55 Å |
| --- | --- | --- | --- |
| 0.15 | 12.5 | 31.9 | 24.1 |
| 0.20 | 3.42 | 13.4 | 11.7 |
| 0.25 | 1.21 | 6.27 | 4.57 |
| 0.30 | 0.74 | 2.9 | 1.85 |
| 0.35 | 0.668 | 1.46 | 0.914 |
| 0.40 | 0.673 | 0.874 | 0.601 |
| 0.45 | 0.7 | 0.644 | 0.509 |
| 0.50 | 0.748 | 0.578 | 0.505 |
| 0.55 | 0.828 | 0.606 | 0.558 |
| 0.60 | 0.947 | 0.702 | 0.663 |
| 0.65 | 1.14 | 0.87 | 0.83 |
| 0.70 | 1.58 | 1.18 | 1.11 |
| 0.75 | 3.1 | 2.04 | 1.85 |
| 0.80 | 9.37 | 5.72 | 5 |
| 0.85 | 33.6 | 22.8 | 20.3 |

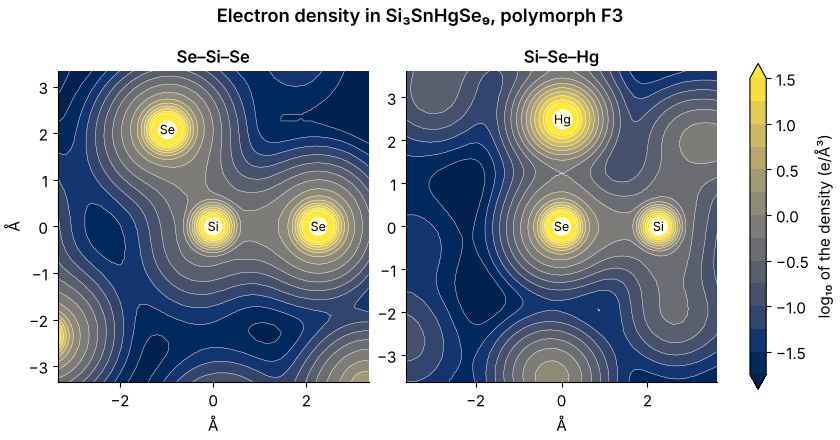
The density of all electrons in planes through Se–Si–Se and Si–Se–Hg, with contours a quarter of a decade apart. Atoms within 0.35 Å of a plane are labelled.

The electron localisation function, ELF, is near 1 where electrons pair, 0.5 in a uniform gas, and near 0 between closed shells. It was found from the smooth valence orbitals on a grid of 40×50×90 points, so it is only qualitative near a nucleus, and means nothing inside the cores. These are its values along the same lines.

| Share | Si–Se | Hg–Se | Sn–Se |
| --- | --- | --- | --- |
| 0.25 | 0.75 | 0.53 | 0.14 |
| 0.30 | 0.85 | 0.43 | 0.26 |
| 0.35 | 0.89 | 0.33 | 0.33 |
| 0.40 | 0.90 | 0.28 | 0.36 |
| 0.45 | 0.90 | 0.31 | 0.46 |
| 0.50 | 0.88 | 0.46 | 0.63 |
| 0.55 | 0.87 | 0.65 | 0.76 |
| 0.60 | 0.85 | 0.76 | 0.81 |
| 0.65 | 0.82 | 0.80 | 0.82 |
| 0.70 | 0.77 | 0.79 | 0.80 |
| 0.75 | 0.69 | 0.74 | 0.75 |

| Pair | Mean ELF where the density is least |
| --- | --- |
| Si–Se | 0.89 |
| Hg–Se | 0.50 |
| Sn–Se | 0.56 |

Only the outer shell of Si counts in this ELF, which raises it beside that element even where a bond is ionic. A high value there doesn't show covalent bonding.

Its maxima above 0.6 that lie over 0.45 Å from every nucleus mark bonding pairs, lone pairs, or the closed outer shell of an anion or a cation. One this close to a heavy atom can lie inside its core. In a void with almost no density the function is unreliable. Those over 0.5 Å beyond the nearest atom's covalent radius aren't listed. This is the highest beside each site.

| Nearest site | ELF | Fractional position | Distance (Å) | Next nearest | Its distance (Å) |
| --- | --- | --- | --- | --- | --- |
| Se1 | 0.94 | 0.150 0.560 0.800 | 0.86 | Si2 | 2.65 |
| Se9 | 0.94 | 0.775 0.240 0.500 | 0.90 | Si3 | 2.77 |
| Se6 | 0.94 | 0.075 0.940 0.844 | 0.93 | Si2 | 2.62 |
| Se3 | 0.94 | 0.950 0.840 0.978 | 0.83 | Si2 | 2.65 |
| Se8 | 0.94 | 0.475 0.960 0.089 | 0.89 | Si2 | 2.64 |
| Se4 | 0.94 | 0.275 0.640 0.367 | 0.86 | Si1 | 2.71 |
| Se7 | 0.94 | 0.825 0.840 0.667 | 0.87 | Si1 | 2.66 |
| Se5 | 0.94 | 0.350 0.300 0.111 | 0.88 | Sn | 2.94 |
| Se2 | 0.94 | 0.050 0.340 0.556 | 0.94 | Si3 | 2.72 |
| Si3 | 0.90 | 0.225 0.480 0.689 | 0.88 | Se1 | 1.41 |
| Si2 | 0.90 | 0.875 0.840 0.178 | 0.91 | Se6 | 1.37 |
| Si1 | 0.90 | 0.525 0.280 0.444 | 0.95 | Se9 | 1.36 |

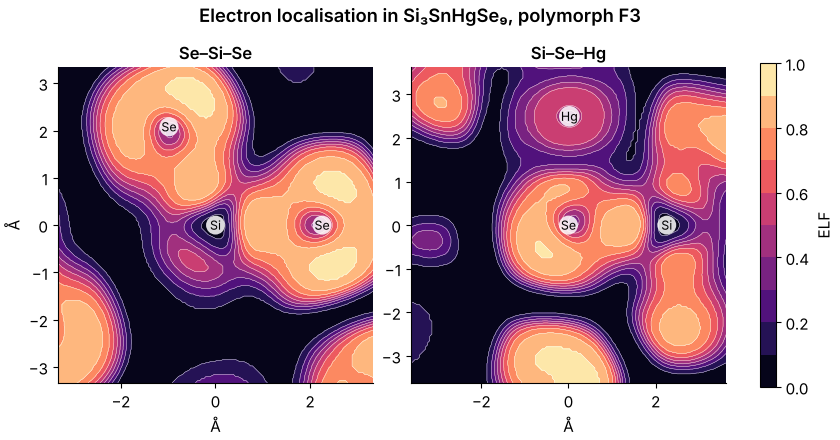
The electron localisation function of the valence electrons in planes through Se–Si–Se and Si–Se–Hg. Atoms within 0.35 Å of a plane are labelled, and values inside their cores mean nothing. Any specks or ragged edges where the density is low are numerical noise.

VASP averages an electron's electrostatic energy in the smooth density over a small sphere round each nucleus. Between atoms of one element, a lower energy tends to bind the core electrons more tightly. It isn't a core level, which also feels exchange and correlation, and the true shape of the atom's own shells inside its sphere. So calculated core levels can split by more or less. These are VASP's values in eV, with the atoms in order of atomic number.

```
 average (electrostatic) potential at core
       1 -90.9486       2 -90.8833       3 -90.9486       4 -90.8833       5 -90.9690
       6 -90.9690       7 -59.9872       8 -59.9872       9 -60.1240      10 -59.9756
      11 -60.1240      12 -59.9756      13 -59.9673      14 -59.9386      15 -59.9673
      16 -59.9386      17 -59.8180      18 -59.8676      19 -60.1406      20 -59.8676
      21 -60.1403      22 -60.1403      23 -59.8180      24 -60.1406      25 -84.4457
      26 -84.4457      27 -98.5941      28 -98.5941
```

| Site | Energy at the core (eV) | Below the element's mean (eV) | Madelung potential of the Bader charges (V) | Of the nominal charges (V) |
| --- | --- | --- | --- | --- |
| Si1 | -90.949 | +0.01 | -14.77 | -29.44 |
| Si2 | -90.883 | -0.05 | -16.00 | -32.08 |
| Si3 | -90.969 | +0.04 | -14.42 | -28.02 |
| Sn | -84.446 | 0.00 | -9.37 | -27.93 |
| Hg | -98.594 | 0.00 | -4.57 | -17.46 |
| Se1 | -59.987 | -0.01 | +11.68 | +22.19 |
| Se2 | -60.124 | +0.13 | +12.09 | +23.07 |
| Se3 | -59.976 | -0.02 | +8.13 | +19.63 |
| Se4 | -59.967 | -0.03 | +12.59 | +23.94 |
| Se5 | -59.939 | -0.06 | +5.35 | +19.05 |
| Se6 | -59.818 | -0.18 | +5.74 | +15.31 |
| Se7 | -59.868 | -0.13 | +5.86 | +15.33 |
| Se8 | -60.141 | +0.15 | +8.54 | +20.40 |
| Se9 | -60.140 | +0.14 | +11.56 | +22.09 |

The Madelung potentials are Ewald sums over point charges at the other nuclei. A higher one binds electrons more tightly, but it leaves out the atom's own charge and the shapes of its neighbours, so it need not follow small shifts. Their energy, E = ½ Σ qV, is -6.53 eV per atom with the Bader charges and -30.96 with the nominal ones.

## Thermal expansion and heat capacity of polymorph F3

The phonons here are calculated in the learned interatomic potential that was used for the structure search.

A harmonic crystal doesn't expand. A real one does because its frequencies change with strain, so that straining it can lower the phonons' free energy at the cost of some elastic energy. Two routes are taken. The first expands to first order about the static structure, which gives every direction. The second finds the least of the free energy over several volumes, which also gives the bulk modulus against temperature, but it keeps the static shape of the cell at each volume. Neither includes the change of frequency that the phonons' own amplitudes bring.

Polymorph F3 is an ensemble of orderings, and the values are those of ordering F3-1 (P-1, 28 atoms) alone. It stands for 96% of the weight at 300 K, which is its own and that of any other orderings that weren't calculated and are assigned to it. It is periodic, so disorder among the sites isn't included.

### Polymorph F3

The ordering (P-1, 28 atoms) was taken from DFT and relaxed again in the learned potential, since phonons need a structure at rest in the forces that are used. Its volume went from 28.134 to 27.307 Å³ per atom, a change of −2.9%, and the furthest that an atom moved within the cell was 0.053 Å. The conventional cell is then a = 6.543, b = 8.100 and c = 14.947 Å, with α = 79.4°, β = 86.1° and γ = 79.3°.

The force constants come from moving each of the 28 atoms of the primitive cell by ±0.02 Å along three axes, in a supercell of 1708 atoms whose shortest repeat is 37.4 Å. On a mesh of 12×10×6 wave vectors, which avoids Γ, the frequencies reach 15.25 THz and average 5.67 THz. The lowest is 0.08 THz, so none is imaginary.

The mesh's modes are spread as follows, per atom of the crystal. Each mode is divided among the elements by their shares of its kinetic energy.

| Frequency (THz) | All | Si | Se | Sn | Hg |
| --- | --- | --- | --- | --- | --- |
| 0.00 to 0.51 | 0.0168 | 0.0011 | 0.0103 | 0.0019 | 0.0034 |
| 0.51 to 1.02 | 0.1708 | 0.0067 | 0.0741 | 0.0123 | 0.0777 |
| 1.02 to 1.52 | 0.2600 | 0.0118 | 0.1560 | 0.0361 | 0.0560 |
| 1.52 to 2.03 | 0.2821 | 0.0107 | 0.2278 | 0.0185 | 0.0252 |
| 2.03 to 2.54 | 0.2359 | 0.0126 | 0.2001 | 0.0121 | 0.0111 |
| 2.54 to 3.05 | 0.2013 | 0.0096 | 0.1731 | 0.0126 | 0.0060 |
| 3.05 to 3.56 | 0.1477 | 0.0123 | 0.1217 | 0.0112 | 0.0026 |
| 3.56 to 4.07 | 0.2086 | 0.0231 | 0.1711 | 0.0118 | 0.0027 |
| 4.07 to 4.57 | 0.1195 | 0.0141 | 0.1011 | 0.0029 | 0.0015 |
| 4.57 to 5.08 | 0.0357 | 0.0037 | 0.0317 | 0.0001 | 0.0002 |
| 5.08 to 5.59 | 0.0593 | 0.0043 | 0.0544 | 0.0004 | 0.0002 |
| 5.59 to 6.10 | 0.0987 | 0.0005 | 0.0959 | 0.0022 | 0.0001 |
| 6.10 to 6.61 | 0.1595 | 0.0004 | 0.1419 | 0.0169 | 0.0003 |
| 6.61 to 7.12 | 0.0714 | 0.0003 | 0.0576 | 0.0130 | 0.0005 |
| 7.12 to 7.62 | 0.2182 | 0.0010 | 0.1615 | 0.0295 | 0.0261 |
| 7.62 to 8.13 | 0.0714 | 0.0001 | 0.0389 | 0.0324 | 0.0001 |
| 10.67 to 11.18 | 0.0714 | 0.0584 | 0.0130 | 0.0000 | 0.0000 |
| 11.18 to 11.69 | 0.0424 | 0.0331 | 0.0092 | 0.0000 | 0.0000 |
| 11.69 to 12.20 | 0.0565 | 0.0446 | 0.0118 | 0.0001 | 0.0000 |
| 12.20 to 12.71 | 0.0728 | 0.0595 | 0.0130 | 0.0002 | 0.0001 |
| 12.71 to 13.21 | 0.1043 | 0.0869 | 0.0171 | 0.0002 | 0.0001 |
| 13.21 to 13.72 | 0.0808 | 0.0676 | 0.0131 | 0.0001 | 0.0000 |
| 13.72 to 14.23 | 0.0939 | 0.0779 | 0.0159 | 0.0001 | 0.0000 |
| 14.23 to 14.74 | 0.0850 | 0.0710 | 0.0139 | 0.0000 | 0.0000 |
| 14.74 to 15.25 | 0.0357 | 0.0313 | 0.0044 | 0.0000 | 0.0000 |

#### Heat capacity and entropy

With x = hν/kT, a mode adds k·x²eˣ/(eˣ − 1)² to the heat capacity, k[x/(eˣ − 1) − ln(1 − e⁻ˣ)] to the entropy, and hν/2 + kT ln(1 − e⁻ˣ) to the free energy. These are averaged over the mesh, and given per atom. The mean square frequency is 51.02 THz², which corresponds to a Debye temperature of (h/k)·√(5⟨ν²⟩/3) = 443 K.

| T (K) | Free energy (meV) | Energy (meV) | Entropy (k) | Cv (k) | Cv (J/(g K)) |
| --- | --- | --- | --- | --- | --- |
| 0 | 35.16 | 35.16 | 0.0000 | 0.0000 | 0.0000 |
| 30 | 34.82 | 35.84 | 0.3974 | 0.6779 | 0.0708 |
| 40 | 34.38 | 36.54 | 0.6276 | 0.9276 | 0.0969 |
| 50 | 33.73 | 37.43 | 0.8578 | 1.1377 | 0.1188 |
| 75 | 31.29 | 40.34 | 1.4004 | 1.5417 | 0.1611 |
| 100 | 27.74 | 43.99 | 1.8860 | 1.8340 | 0.1916 |
| 125 | 23.20 | 48.20 | 2.3202 | 2.0570 | 0.2149 |
| 150 | 17.78 | 52.82 | 2.7113 | 2.2307 | 0.2330 |
| 200 | 4.59 | 63.00 | 3.3890 | 2.4735 | 0.2584 |
| 250 | −11.27 | 74.01 | 3.9585 | 2.6248 | 0.2742 |
| 300 | −29.41 | 85.54 | 4.4463 | 2.7223 | 0.2844 |
| 350 | −49.50 | 97.42 | 4.8712 | 2.7875 | 0.2912 |
| 400 | −71.31 | 109.53 | 5.2465 | 2.8327 | 0.2959 |
| 450 | −94.65 | 121.81 | 5.5822 | 2.8653 | 0.2993 |
| 500 | −119.37 | 134.21 | 5.8853 | 2.8893 | 0.3018 |
| 600 | −172.43 | 159.26 | 6.4152 | 2.9216 | 0.3052 |
| 700 | −229.71 | 184.53 | 6.8672 | 2.9417 | 0.3073 |
| 800 | −290.62 | 209.94 | 7.2610 | 2.9550 | 0.3087 |
| 900 | −354.72 | 235.45 | 7.6096 | 2.9642 | 0.3097 |
| 1000 | −421.67 | 261.02 | 7.9223 | 2.9709 | 0.3103 |

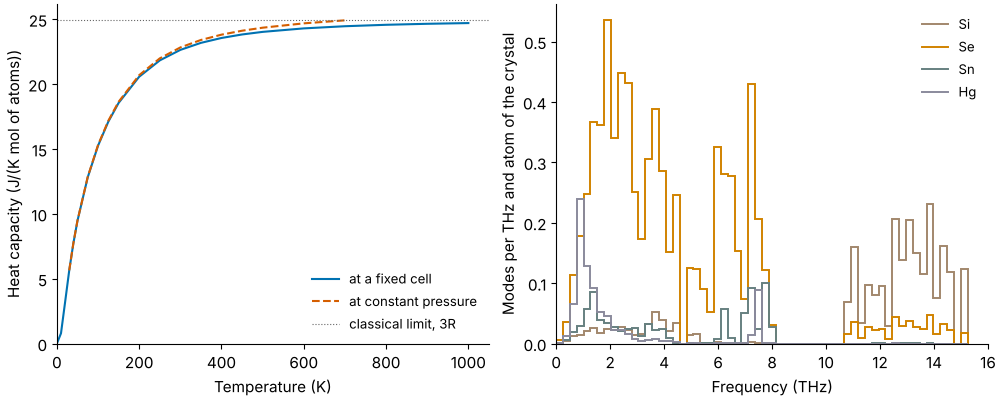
The lattice's heat capacity in F3 (left), and the density of the phonons from which it comes, divided among the elements by their shares of each mode's kinetic energy (right). The curve at constant pressure ends before the strain from warming passes 1.7% in the mean or 3% in one direction.

#### Stiffness

The cell was strained by ±0.6% in each of the six Voigt directions, with shears as engineering strains, and its atoms were relaxed each time. x, y and z are the Cartesian axes in which the conventional cell's unit vectors are a = (1.000, −0.001, 0.001), b = (0.187, 0.982, 0.000), c = (0.067, 0.175, 0.982). Stresses are in GPa, and positive in tension.

| Strain | xx | yy | zz | yz | xz | xy | Energy (meV/atom) | Largest shift (Å) |
| --- | --- | --- | --- | --- | --- | --- | --- | --- |
| +xx | 0.248 | 0.028 | 0.064 | 0.020 | 0.000 | −0.019 | 0.131 | 0.014 |
| −xx | −0.267 | −0.031 | −0.067 | −0.023 | 0.000 | 0.024 | 0.138 | 0.013 |
| +yy | 0.028 | 0.131 | 0.074 | 0.018 | 0.005 | 0.001 | 0.071 | 0.013 |
| −yy | −0.030 | −0.139 | −0.076 | −0.017 | −0.007 | −0.001 | 0.073 | 0.013 |
| +zz | 0.063 | 0.072 | 0.177 | −0.012 | −0.040 | 0.013 | 0.094 | 0.024 |
| −zz | −0.067 | −0.077 | −0.189 | 0.015 | 0.044 | −0.012 | 0.098 | 0.023 |
| +yz | 0.021 | 0.017 | −0.014 | 0.104 | 0.017 | −0.003 | 0.056 | 0.013 |
| −yz | −0.022 | −0.019 | 0.013 | −0.104 | −0.018 | 0.004 | 0.055 | 0.013 |
| +xz | −0.002 | 0.006 | −0.043 | 0.018 | 0.062 | 0.025 | 0.034 | 0.015 |
| −xz | −0.002 | −0.007 | 0.042 | −0.017 | −0.062 | −0.024 | 0.034 | 0.016 |
| +xy | −0.023 | 0.000 | 0.012 | −0.004 | 0.024 | 0.041 | 0.024 | 0.016 |
| −xy | 0.019 | −0.001 | −0.013 | 0.003 | −0.026 | −0.042 | 0.023 | 0.015 |

Each column of the stiffness is the difference between two such stresses over 0.012. So C₁₁ = (0.248 − (−0.267))/0.012 = 42.9 GPa. Making the matrix symmetric and giving it the relaxed structure's symmetry changes no entry by more than 0.1 GPa.

| C (GPa) | xx | yy | zz | yz | xz | xy |
| --- | --- | --- | --- | --- | --- | --- |
| xx | 42.9 | 4.9 | 10.9 | 3.6 | 0.0 | −3.6 |
| yy | 4.9 | 22.5 | 12.4 | 3.0 | 1.1 | 0.1 |
| zz | 10.9 | 12.4 | 30.5 | −2.3 | −7.0 | 2.1 |
| yz | 3.6 | 3.0 | −2.3 | 17.3 | 2.9 | −0.6 |
| xz | 0.0 | 1.1 | −7.0 | 2.9 | 10.4 | 4.1 |
| xy | −3.6 | 0.1 | 2.1 | −0.6 | 4.1 | 6.9 |

Its least eigenvalue is 1.6 GPa, so it resists every strain. Its inverse is the compliance S, and one over the sum of S's upper left nine entries is the static bulk modulus under even pressure, 15.4 GPa.

#### Grüneisen parameters

The force constants were calculated again in each of the twelve strained cells. A mode with eigenvector e and angular frequency ω then has γᵢ = −⟨e|∂D/∂εᵢ|e⟩/(2ω²) = −∂ln ω/∂εᵢ, where D is the dynamical matrix, and its volume parameter is the mean of γ along x, y and z. The optical modes at Γ are these. Modes within 0.005 THz share their mean. No separate long-range electric term is added to the phonons, so the splitting of longitudinal from transverse optical modes is missing at Γ and rough near it.

| Mode | THz | Mostly | γ xx | γ yy | γ zz | γ volume |
| --- | --- | --- | --- | --- | --- | --- |
| 4 | 0.68 | Se 46% | 4.04 | 0.29 | −1.82 | 0.84 |
| 5 | 0.97 | Hg 82% | −0.01 | 0.71 | 0.72 | 0.47 |
| 6 | 0.99 | Se 71% | 3.02 | 2.16 | 2.90 | 2.69 |
| 7 | 1.06 | Se 47% | 1.30 | 0.38 | 0.28 | 0.65 |
| 8 | 1.18 | Hg 53% | 1.57 | −0.02 | −0.60 | 0.32 |
| 9 | 1.23 | Se 61% | 1.26 | 1.93 | 1.24 | 1.48 |
| 10 | 1.28 | Se 47% | 0.11 | 0.51 | 0.48 | 0.37 |
| 11 | 1.36 | Se 64% | 0.77 | 1.52 | 3.94 | 2.08 |
| 12 | 1.43 | Se 61% | 0.30 | 1.13 | 2.31 | 1.25 |
| 13 | 1.44 | Hg 54% | 0.77 | 0.89 | 0.15 | 0.60 |
| 14 | 1.51 | Se 82% | 0.67 | 1.06 | 1.31 | 1.01 |
| 15 | 1.65 | Se 88% | 2.07 | 0.92 | 1.28 | 1.43 |
| 16 | 1.70 | Se 72% | 1.10 | 0.64 | 0.63 | 0.79 |
| 17 | 1.74 | Se 95% | 1.32 | 1.19 | 2.52 | 1.68 |
| 18 | 1.81 | Se 67% | 0.18 | 0.79 | 0.89 | 0.62 |
| 19 | 1.89 | Se 94% | 1.52 | 1.12 | 2.55 | 1.73 |
| 20 | 1.93 | Se 85% | 0.46 | 0.85 | 1.16 | 0.83 |
| 21 | 1.97 | Se 93% | 0.73 | 0.90 | 1.75 | 1.13 |
| 22 | 2.07 | Se 87% | 0.64 | 1.47 | 1.38 | 1.16 |
| 23 | 2.26 | Se 78% | 0.27 | 0.68 | 0.23 | 0.40 |
| 24 | 2.28 | Se 82% | 0.08 | 0.33 | 1.11 | 0.51 |
| 25 | 2.41 | Se 88% | 0.16 | 1.20 | 1.35 | 0.91 |
| 26 | 2.51 | Se 92% | 0.87 | 1.39 | 1.34 | 1.20 |
| 27 | 2.56 | Se 91% | 1.49 | 0.84 | 1.48 | 1.27 |
| 28 | 2.60 | Se 82% | 0.31 | 0.81 | 0.72 | 0.61 |
| 29 | 2.73 | Se 90% | 0.41 | 0.71 | 0.66 | 0.60 |
| 30 | 2.73 | Se 87% | 0.41 | 0.71 | 0.66 | 0.60 |
| 31 | 2.77 | Se 91% | 0.75 | 1.46 | 1.28 | 1.16 |
| 32 | 2.90 | Se 82% | 0.61 | 0.44 | 0.53 | 0.52 |
| 33 | 2.96 | Se 75% | 0.76 | 0.53 | 0.72 | 0.67 |
| 34 | 3.11 | Se 88% | 0.34 | 0.37 | 0.36 | 0.36 |
| 35 | 3.29 | Se 93% | 0.13 | 0.30 | 0.24 | 0.23 |
| 36 | 3.48 | Se 77% | 0.49 | −0.06 | 0.22 | 0.22 |
| 37 | 3.60 | Se 68% | 0.10 | −0.11 | −0.09 | −0.03 |
| 38 | 3.63 | Se 86% | 0.14 | 0.10 | 0.19 | 0.14 |
| 39 | 3.73 | Se 82% | 0.01 | 0.04 | 0.00 | 0.02 |
| 40 | 3.75 | Se 85% | 0.12 | 0.33 | 0.58 | 0.34 |
| 41 | 3.95 | Se 76% | 0.37 | 0.04 | 0.14 | 0.19 |
| 42 | 4.04 | Se 87% | 0.38 | 0.20 | 0.29 | 0.29 |
| 43 | 4.17 | Se 78% | 0.14 | 0.19 | 0.09 | 0.14 |
| 44 | 4.20 | Se 82% | 0.13 | −0.02 | 0.17 | 0.09 |
| 45 | 4.47 | Se 86% | −0.03 | 0.15 | 0.30 | 0.14 |
| 46 | 4.49 | Se 85% | 0.07 | −0.11 | 0.12 | 0.03 |
| 47 | 4.89 | Se 89% | −0.12 | −0.05 | 0.17 | 0.00 |
| 48 | 5.18 | Se 87% | 0.08 | 0.05 | 0.13 | 0.09 |
| 49 | 5.51 | Se 99% | 0.31 | 0.31 | 0.11 | 0.24 |
| 50 | 5.88 | Se 97% | 0.44 | 0.01 | −0.03 | 0.14 |
| 51 | 5.94 | Se 97% | 0.37 | −0.13 | 0.04 | 0.09 |
| 52 | 6.05 | Se 97% | 0.41 | 0.05 | 0.15 | 0.20 |
| 53 | 6.30 | Se 62% | 0.14 | 0.35 | 0.14 | 0.21 |
| 54 | 6.37 | Se 99% | 0.31 | 0.07 | 0.21 | 0.20 |
| 55 | 6.53 | Se 92% | 0.28 | 0.11 | 0.17 | 0.18 |
| 56 | 6.56 | Se 99% | 0.18 | 0.03 | 0.19 | 0.13 |
| 57 | 6.65 | Se 99% | 0.17 | 0.04 | 0.10 | 0.10 |
| 58 | 7.10 | Se 61% | 0.53 | −0.01 | −0.04 | 0.16 |
| 59 | 7.13 | Se 71% | 0.51 | 0.15 | 0.14 | 0.27 |
| 60 | 7.16 | Se 66% | 0.58 | 0.26 | 0.26 | 0.37 |
| 61 | 7.21 | Se 96% | 0.17 | −0.01 | 0.09 | 0.09 |
| 62 | 7.23 | Se 86% | 0.37 | 0.09 | 0.11 | 0.19 |
| 63 | 7.44 | Se 63% | 0.33 | −0.10 | 0.02 | 0.08 |
| 64 | 7.47 | Se 67% | 0.34 | −0.08 | 0.02 | 0.09 |
| 65 | 7.78 | Se 56% | 0.17 | 0.12 | −0.03 | 0.09 |
| 66 | 7.84 | Se 53% | 0.41 | 0.07 | −0.01 | 0.16 |
| 67 | 10.95 | Si 81% | 0.28 | −0.02 | 0.12 | 0.12 |
| 68 | 11.08 | Si 83% | 0.25 | −0.06 | 0.11 | 0.10 |
| 69 | 11.47 | Si 78% | 0.21 | 0.04 | 0.28 | 0.18 |
| 70 | 11.78 | Si 78% | 0.12 | 0.05 | 0.18 | 0.12 |
| 71 | 12.27 | Si 80% | −0.01 | 0.07 | 0.13 | 0.06 |
| 72 | 12.42 | Si 82% | 0.40 | 0.00 | 0.21 | 0.20 |
| 73 | 12.58 | Si 83% | 0.47 | −0.03 | 0.19 | 0.21 |
| 74 | 12.67 | Si 82% | 0.09 | 0.16 | 0.17 | 0.14 |
| 75 | 13.02 | Si 83% | 0.02 | 0.11 | 0.18 | 0.10 |
| 76 | 13.08 | Si 84% | 0.23 | 0.10 | 0.13 | 0.16 |
| 77 | 13.24 | Si 84% | 0.29 | 0.24 | 0.18 | 0.23 |
| 78 | 13.56 | Si 85% | 0.22 | 0.08 | 0.22 | 0.17 |
| 79 | 13.74 | Si 82% | 0.10 | 0.07 | 0.16 | 0.11 |
| 80 | 13.93 | Si 84% | 0.07 | 0.04 | 0.18 | 0.10 |
| 81 | 14.10 | Si 81% | 0.06 | −0.10 | 0.05 | 0.00 |
| 82 | 14.19 | Si 82% | 0.01 | −0.14 | 0.05 | −0.03 |
| 83 | 14.52 | Si 84% | 0.08 | −0.02 | 0.13 | 0.06 |
| 84 | 15.10 | Si 88% | 0.03 | −0.08 | 0.12 | 0.02 |

Over the whole mesh, with the branches numbered by frequency at each wave vector:

| Branch | Range (THz) | Mean γ | Its standard deviation | Heat capacity at 300 K (k) | Mostly |
| --- | --- | --- | --- | --- | --- |
| 1 | 0.08 to 0.82 | 1.39 | 0.85 | 0.994 | Se 54% |
| 2 | 0.17 to 0.90 | 1.65 | 0.73 | 0.999 | Se 50% |
| 3 | 0.24 to 0.93 | 1.29 | 0.63 | 0.999 | Hg 45% |
| 4 | 0.58 to 0.96 | 1.20 | 0.65 | 0.998 | Hg 51% |
| 5 | 0.72 to 1.06 | 1.03 | 0.57 | 0.998 | Hg 55% |
| 6 | 0.92 to 1.19 | 0.99 | 0.61 | 0.998 | Se 49% |
| 7 | 0.97 to 1.27 | 1.08 | 0.36 | 0.997 | Se 57% |
| 8 | 1.02 to 1.38 | 1.10 | 0.40 | 0.997 | Se 57% |
| 9 | 1.05 to 1.41 | 1.30 | 0.38 | 0.997 | Se 61% |
| 10 | 1.17 to 1.46 | 1.33 | 0.35 | 0.996 | Se 60% |
| 11 | 1.27 to 1.50 | 1.23 | 0.32 | 0.996 | Se 62% |
| 12 | 1.34 to 1.54 | 1.21 | 0.31 | 0.995 | Se 67% |
| 13 | 1.38 to 1.66 | 1.19 | 0.33 | 0.995 | Se 70% |
| 14 | 1.51 to 1.75 | 1.24 | 0.26 | 0.995 | Se 72% |
| 15 | 1.54 to 1.79 | 1.30 | 0.29 | 0.994 | Se 80% |
| 16 | 1.63 to 1.84 | 1.23 | 0.24 | 0.994 | Se 79% |
| 17 | 1.69 to 1.93 | 1.21 | 0.27 | 0.993 | Se 82% |
| 18 | 1.78 to 1.96 | 1.14 | 0.26 | 0.993 | Se 84% |
| 19 | 1.86 to 2.01 | 1.04 | 0.22 | 0.992 | Se 84% |
| 20 | 1.90 to 2.06 | 1.02 | 0.23 | 0.992 | Se 84% |
| 21 | 1.95 to 2.12 | 1.01 | 0.18 | 0.991 | Se 84% |
| 22 | 2.00 to 2.18 | 1.08 | 0.16 | 0.991 | Se 84% |
| 23 | 2.09 to 2.27 | 0.91 | 0.19 | 0.990 | Se 82% |
| 24 | 2.24 to 2.37 | 0.72 | 0.15 | 0.989 | Se 84% |
| 25 | 2.29 to 2.45 | 0.75 | 0.16 | 0.988 | Se 85% |
| 26 | 2.34 to 2.51 | 0.84 | 0.16 | 0.988 | Se 86% |
| 27 | 2.44 to 2.59 | 0.95 | 0.15 | 0.987 | Se 89% |
| 28 | 2.48 to 2.69 | 0.78 | 0.17 | 0.986 | Se 89% |
| 29 | 2.54 to 2.79 | 0.71 | 0.12 | 0.985 | Se 87% |
| 30 | 2.64 to 2.81 | 0.69 | 0.15 | 0.984 | Se 86% |
| 31 | 2.71 to 2.86 | 0.65 | 0.15 | 0.984 | Se 86% |
| 32 | 2.79 to 2.92 | 0.67 | 0.13 | 0.983 | Se 85% |
| 33 | 2.93 to 3.20 | 0.49 | 0.13 | 0.981 | Se 80% |
| 34 | 3.10 to 3.27 | 0.39 | 0.06 | 0.979 | Se 84% |
| 35 | 3.27 to 3.43 | 0.29 | 0.07 | 0.976 | Se 87% |
| 36 | 3.39 to 3.50 | 0.26 | 0.10 | 0.975 | Se 81% |
| 37 | 3.47 to 3.61 | 0.20 | 0.09 | 0.974 | Se 76% |
| 38 | 3.54 to 3.70 | 0.20 | 0.08 | 0.972 | Se 84% |
| 39 | 3.64 to 3.77 | 0.22 | 0.07 | 0.971 | Se 84% |
| 40 | 3.69 to 3.82 | 0.22 | 0.08 | 0.970 | Se 82% |
| 41 | 3.74 to 4.01 | 0.19 | 0.06 | 0.968 | Se 79% |
| 42 | 3.87 to 4.05 | 0.22 | 0.04 | 0.967 | Se 83% |
| 43 | 3.99 to 4.17 | 0.20 | 0.04 | 0.966 | Se 81% |
| 44 | 4.11 to 4.33 | 0.12 | 0.03 | 0.963 | Se 82% |
| 45 | 4.41 to 4.52 | 0.16 | 0.03 | 0.959 | Se 88% |
| 46 | 4.49 to 4.55 | 0.04 | 0.03 | 0.957 | Se 85% |
| 47 | 4.89 to 5.01 | 0.05 | 0.02 | 0.949 | Se 89% |
| 48 | 5.09 to 5.18 | 0.07 | 0.01 | 0.945 | Se 88% |
| 49 | 5.50 to 5.64 | 0.22 | 0.02 | 0.936 | Se 98% |
| 50 | 5.83 to 5.91 | 0.11 | 0.02 | 0.930 | Se 97% |
| 51 | 5.91 to 5.99 | 0.09 | 0.01 | 0.928 | Se 97% |
| 52 | 6.03 to 6.22 | 0.19 | 0.02 | 0.924 | Se 97% |
| 53 | 6.22 to 6.31 | 0.19 | 0.02 | 0.920 | Se 76% |
| 54 | 6.31 to 6.37 | 0.19 | 0.01 | 0.919 | Se 84% |
| 55 | 6.43 to 6.54 | 0.21 | 0.03 | 0.915 | Se 95% |
| 56 | 6.49 to 6.63 | 0.17 | 0.03 | 0.913 | Se 97% |
| 57 | 6.63 to 6.68 | 0.12 | 0.02 | 0.910 | Se 98% |
| 58 | 6.92 to 7.13 | 0.27 | 0.03 | 0.902 | Se 59% |
| 59 | 7.14 to 7.20 | 0.11 | 0.10 | 0.897 | Se 88% |
| 60 | 7.17 to 7.23 | 0.12 | 0.09 | 0.896 | Se 91% |
| 61 | 7.19 to 7.36 | 0.26 | 0.09 | 0.894 | Se 70% |
| 62 | 7.22 to 7.41 | 0.25 | 0.07 | 0.893 | Se 67% |
| 63 | 7.40 to 7.46 | 0.09 | 0.02 | 0.890 | Se 64% |
| 64 | 7.43 to 7.53 | 0.08 | 0.01 | 0.889 | Se 66% |
| 65 | 7.75 to 7.82 | 0.08 | 0.03 | 0.880 | Se 56% |
| 66 | 7.84 to 7.89 | 0.16 | 0.01 | 0.878 | Se 53% |
| 67 | 10.89 to 10.95 | 0.11 | 0.01 | 0.780 | Si 81% |
| 68 | 11.04 to 11.09 | 0.09 | 0.01 | 0.775 | Si 83% |
| 69 | 11.42 to 11.49 | 0.16 | 0.01 | 0.762 | Si 78% |
| 70 | 11.67 to 12.20 | 0.14 | 0.01 | 0.751 | Si 78% |
| 71 | 12.00 to 12.37 | 0.11 | 0.01 | 0.738 | Si 80% |
| 72 | 12.44 to 12.60 | 0.16 | 0.03 | 0.724 | Si 82% |
| 73 | 12.52 to 12.78 | 0.19 | 0.02 | 0.718 | Si 82% |
| 74 | 12.60 to 12.83 | 0.16 | 0.02 | 0.715 | Si 82% |
| 75 | 12.99 to 13.14 | 0.13 | 0.02 | 0.704 | Si 84% |
| 76 | 13.08 to 13.31 | 0.18 | 0.02 | 0.699 | Si 85% |
| 77 | 13.21 to 13.33 | 0.19 | 0.04 | 0.695 | Si 84% |
| 78 | 13.54 to 13.73 | 0.10 | 0.02 | 0.682 | Si 83% |
| 79 | 13.71 to 13.85 | 0.08 | 0.02 | 0.677 | Si 82% |
| 80 | 13.83 to 14.04 | 0.09 | 0.02 | 0.672 | Si 84% |
| 81 | 14.10 to 14.36 | 0.01 | 0.02 | 0.661 | Si 83% |
| 82 | 14.17 to 14.45 | 0.03 | 0.02 | 0.657 | Si 83% |
| 83 | 14.52 to 14.66 | 0.07 | 0.01 | 0.646 | Si 84% |
| 84 | 15.10 to 15.25 | 0.03 | 0.00 | 0.625 | Si 88% |

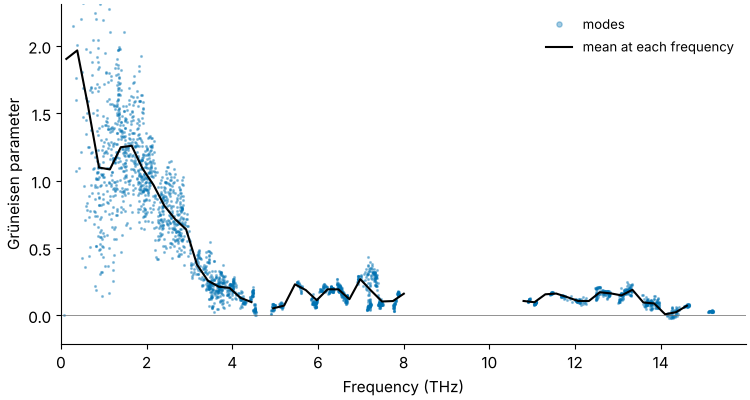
The volume Grüneisen parameters of 2,500 modes of F3 picked at random from the mesh, of which 18 lie outside the plot. A positive one softens as the crystal swells. Modes with a negative one hold 0.6% of the heat capacity at 300 K.

#### Expansion to first order

Warming at a fixed cell builds up a thermal pressure, positive in compression, whose slope with temperature is Σ c·γᵢ/V over the modes, where c is a mode's heat capacity. Letting the cell yield turns that into α = S·Σ c·γ/V. At 300 K, Cv = 2.7223 k per atom and V = 27.307 Å³ per atom, so Cv/V = 1.3764 MPa/K.

| Direction | γ, weighted by heat capacity | Thermal pressure's slope (MPa/K) | α (10⁻⁶/K) |
| --- | --- | --- | --- |
| xx | 0.568 | 0.781 | 8.36 |
| yy | 0.493 | 0.678 | 13.44 |
| zz | 0.555 | 0.764 | 26.13 |
| yz | −0.005 | −0.007 | −7.95 |
| xz | 0.041 | 0.057 | 35.51 |
| xy | −0.015 | −0.020 | −28.58 |

The first three add up to a volume coefficient of 47.9×10⁻⁶/K, and the shears are engineering strains. The tensor's principal values are −8.0, 14.3, 41.7×10⁻⁶/K. Zero-point motion alone swells the static cell by 0.28% in volume. The heat capacity at constant pressure adds T·V·α·C·α, which is 0.0227 k per atom at 300 K.

| T (K) | γ = αBV/Cv | α along a (10⁻⁶/K) | along b | along c | α volume | Volume over the static one (%) | Cp (J/(K mol of atoms)) |
| --- | --- | --- | --- | --- | --- | --- | --- |
| 30 | 1.132 | 3.70 | 5.12 | 12.85 | 25.12 | 0.313 | 5.642 |
| 40 | 1.024 | 4.27 | 5.95 | 16.82 | 31.11 | 0.341 | 7.723 |
| 50 | 0.940 | 4.70 | 6.44 | 19.44 | 35.04 | 0.374 | 9.477 |
| 75 | 0.801 | 5.55 | 6.98 | 22.91 | 40.42 | 0.469 | 12.853 |
| 100 | 0.717 | 6.23 | 7.22 | 24.43 | 43.07 | 0.574 | 15.300 |
| 125 | 0.663 | 6.78 | 7.40 | 25.18 | 44.63 | 0.684 | 17.172 |
| 150 | 0.625 | 7.21 | 7.55 | 25.60 | 45.64 | 0.797 | 18.633 |
| 200 | 0.578 | 7.82 | 7.76 | 26.02 | 46.86 | 1.028 | 20.686 |
| 250 | 0.553 | 8.19 | 7.91 | 26.20 | 47.52 | 1.264 | 21.979 |
| 300 | 0.538 | 8.43 | 8.00 | 26.30 | 47.93 | 1.503 | 22.823 |
| 350 | 0.528 | 8.59 | 8.07 | 26.36 | 48.18 | 1.743 | 23.399 |
| 400 | 0.521 | 8.70 | 8.11 | 26.40 | 48.36 | 1.985 | 23.808 |
| 450 | 0.517 | 8.78 | 8.14 | 26.43 | 48.48 | 2.227 | 24.112 |
| 500 | 0.513 | 8.84 | 8.17 | 26.45 | 48.57 | 2.470 | 24.345 |
| 600 | 0.509 | 8.92 | 8.20 | 26.47 | 48.69 | 2.956 | 24.680 |
| 700 | 0.506 | 8.97 | 8.22 | 26.49 | 48.77 | 3.443 | 24.913 |

Under 30 K the mesh is too coarse for the few modes that count. By 800 K the strain from warming has passed 1.7% in the mean or 3% in one direction, and a theory of first order gives no value.

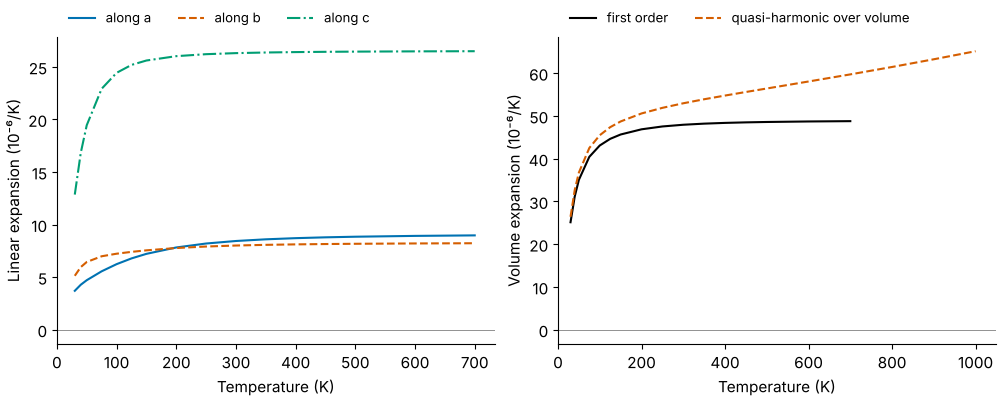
The coefficients of thermal expansion of F3, along the conventional cell's axes to first order (left) and of its volume (right). The first-order curves end before the strain from warming passes 1.7% in the mean or 3% in one direction. The quasi-harmonic curve ends where its least free energy leaves the volumes in the fit, or at 1,000 K.

#### The quasi-harmonic approximation over volume

At each of these volumes the cell's shape and the atoms were relaxed in the static potential, and the phonons were calculated again. Energies are in meV per atom, the static one being measured from the static minimum.

| Change (%) | Volume (Å³/atom) | Static energy | Static pressure (GPa) | Lowest mode (THz) | Mean (THz) | Phonons' free energy at 0 K | 300 K | 600 K | 900 K | In the fit |
| --- | --- | --- | --- | --- | --- | --- | --- | --- | --- | --- |
| −3.5 | 26.352 | 1.79 | 0.632 | 0.08 | 5.715 | 35.45 | −27.93 | −169.53 | −350.39 | yes |
| −2.0 | 26.761 | 0.56 | 0.337 | 0.08 | 5.693 | 35.32 | −28.59 | −170.84 | −352.34 | yes |
| −1.0 | 27.034 | 0.14 | 0.161 | 0.08 | 5.680 | 35.23 | −29.01 | −171.65 | −353.56 | yes |
| 0.0 | 27.307 | 0.00 | 0.000 | 0.08 | 5.668 | 35.16 | −29.41 | −172.43 | −354.72 | yes |
| 1.0 | 27.581 | 0.13 | −0.148 | 0.07 | 5.656 | 35.09 | −29.80 | −173.21 | −355.88 | yes |
| 2.0 | 27.854 | 0.50 | −0.284 | 0.08 | 5.645 | 35.02 | −30.16 | −173.91 | −356.93 | yes |
| 3.5 | 28.263 | 1.46 | −0.466 | 0.07 | 5.629 | 34.92 | −30.77 | −175.13 | −358.75 | yes |
| 5.0 | 28.673 | 2.86 | −0.625 | 0.07 | 5.613 | 34.82 | −31.39 | −176.34 | −360.57 | yes |
| 7.0 | 29.219 | 5.29 | −0.797 | 0.07 | 5.596 | 34.72 | −32.13 | −177.81 | −362.76 | yes |
| 9.5 | 29.902 | 9.08 | −0.972 | 0.05 | 5.579 | 34.61 | −32.93 | −179.38 | −365.12 | yes |

The static energy is fitted by a third-order Birch–Murnaghan curve, which gives the calculated pressures within 0.01 GPa, and the phonons' free energy by a parabola, which misses it at 300 K by at most 0.051 meV per atom. Their sum F is least at the equilibrium volume. There B = V·∂²F/∂V², α = (∂s/∂V)/B with s the entropy, and Cp = Cv + T·V·B·α².

| T (K) | Volume (Å³/atom) | B (GPa) | α volume (10⁻⁶/K) | The same to first order | Cp (J/(K mol of atoms)) |
| --- | --- | --- | --- | --- | --- |
| 0 | 27.3838 | 15.4 | 0.0 | 0.0 | 0.000 |
| 50 | 27.4114 | 15.2 | 36.7 | 35.0 | 9.492 |
| 75 | 27.4389 | 15.1 | 42.5 | 40.4 | 12.866 |
| 100 | 27.4690 | 15.0 | 45.5 | 43.1 | 15.312 |
| 125 | 27.5010 | 14.9 | 47.4 | 44.6 | 17.183 |
| 150 | 27.5338 | 14.8 | 48.7 | 45.6 | 18.644 |
| 200 | 27.6031 | 14.5 | 50.6 | 46.9 | 20.699 |
| 250 | 27.6732 | 14.3 | 51.9 | 47.5 | 21.993 |
| 300 | 27.7459 | 14.1 | 52.9 | 47.9 | 22.839 |
| 350 | 27.8205 | 13.8 | 53.9 | 48.2 | 23.418 |
| 400 | 27.8959 | 13.6 | 54.8 | 48.4 | 23.832 |
| 450 | 27.9731 | 13.3 | 55.6 | 48.5 | 24.141 |
| 500 | 28.0512 | 13.1 | 56.4 | 48.6 | 24.380 |
| 600 | 28.2128 | 12.6 | 58.0 | 48.7 | 24.730 |
| 700 | 28.3787 | 12.2 | 59.7 | 48.8 | 24.981 |
| 800 | 28.5518 | 11.7 | 61.4 | none | 25.180 |
| 900 | 28.7302 | 11.2 | 63.2 | none | 25.349 |
| 1000 | 28.9148 | 10.8 | 65.1 | none | 25.501 |

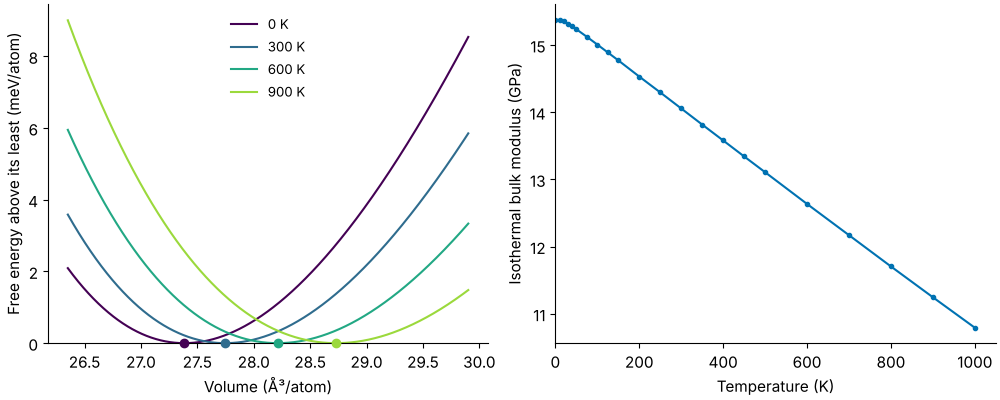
The fitted quasi-harmonic free energy of F3 against volume, each curve measured from its own lowest value, with a dot on each minimum that lies inside the range (left). The bulk modulus is the curvature at the minimum (right).

#### Error bars

The first-order calculation was repeated with a supercell of 728 atoms, a mesh of 8×8×4 and strains of ±1.0%. Its lowest mode is 0.10 THz. At 300 K the two runs give the following.

| Run | α along a (10⁻⁶/K) | along b | along c | α volume | γ = αBV/Cv | Static B (GPa) | Cp (J/(K mol of atoms)) | Entropy (J/(K mol of atoms)) |
| --- | --- | --- | --- | --- | --- | --- | --- | --- |
| Main | 8.43 | 8.00 | 26.30 | 47.93 | 0.54 | 15.44 | 22.82 | 36.97 |
| Repeated | 8.13 | 9.64 | 25.54 | 48.14 | 0.54 | 15.48 | 22.82 | 36.98 |

The fit over volume was repeated without an outer volume.

| Fit | B (GPa) | α volume (10⁻⁶/K) |
| --- | --- | --- |
| All volumes | 14.06 | 52.95 |
| Without the smallest | 14.07 | 52.81 |
| Without the largest | 13.86 | 53.99 |

| Value | Source | Arithmetic | Change |
| --- | --- | --- | --- |
| Volume expansion, first order (10⁻⁶/K) | supercell, mesh and strain | 48.14 − 47.93 | 0.21 |
| Volume expansion, first order (10⁻⁶/K) | the two theories | 52.95 − 47.93 | 5.02 |
| Volume expansion, quasi-harmonic over volume (10⁻⁶/K) | the two theories | 47.93 − 52.95 | −5.02 |
| Volume expansion, quasi-harmonic over volume (10⁻⁶/K) | the fit's range | 53.99 − 52.95 | 1.04 |
| Grüneisen parameter, αBV/Cv | supercell, mesh and strain | 0.54 − 0.54 | 0.00 |
| Grüneisen parameter, αBV/Cv | the two theories | 5.02 × 0.0112, which is BV/Cv in 10⁶ K | 0.06 |
| Cp (J/(K mol of atoms)) | supercell, mesh and strain | 22.82 − 22.82 | 0.00 |
| Cp (J/(K mol of atoms)) | the expansion's bar | 2 × 5.02/63.93 × 0.19, which is Cp − Cv; 63.93 is the sum of the principal expansions without their signs | 0.03 |
| Vibrational entropy (J/(K mol of atoms)) | supercell, mesh and strain | 36.98 − 36.97 | 0.01 |
| Static bulk modulus (GPa) | supercell, mesh and strain | 15.48 − 15.44 | 0.04 |
| Bulk modulus, quasi-harmonic over volume (GPa) | the fit's range | 13.86 − 14.06 | −0.20 |

A value's bar is the root of the sum of the squares of its changes, and at least one in the last place that is printed.

### The polymorph's values

| At 300 K | Value | Error bar | The bar covers |
| --- | --- | --- | --- |
| Volume expansion, first order (10⁻⁶/K) | 47.9 | ±5.0 | supercell, mesh and strain; the two theories |
| Volume expansion, quasi-harmonic over volume (10⁻⁶/K) | 52.9 | ±5.1 | the two theories; the fit's range |
| Grüneisen parameter, αBV/Cv | 0.54 | ±0.06 | supercell, mesh and strain; the two theories |
| Cp (J/(K mol of atoms)) | 22.82 | ±0.03 | supercell, mesh and strain; the expansion's bar |
| Vibrational entropy (J/(K mol of atoms)) | 36.97 | ±0.01 | supercell, mesh and strain |
| Static bulk modulus (GPa) | 15.4 | ±0.1 | supercell, mesh and strain |
| Bulk modulus, quasi-harmonic over volume (GPa) | 14.1 | ±0.2 | the fit's range |
| Cp (J/(g K)) | 0.287 | ±0.001 | supercell, mesh and strain; the expansion's bar |
| Debye temperature of the hot limit, from the mean square frequency (K) | 443 | not calculated | nothing |

The linear expansion of F3 at 300 K, to first order and in 10⁻⁶/K, is:

| Run | Along a | Along b | Along c | Least principal value | Middle | Greatest |
| --- | --- | --- | --- | --- | --- | --- |
| Main | 8.4 | 8.0 | 26.3 | −8.0 | 14.3 | 41.7 |
| Repeated with other settings | 8.1 | 9.6 | 25.5 | −6.8 | 15.5 | 39.4 |

No bar covers anharmonicity beyond the quasi-harmonic level or the functional's error. No separate long-range electric term is added to the phonons, so the splitting of longitudinal from transverse optical modes is missing at Γ and rough near it. Values above room temperature assume that the phase survives.

## Thermal conductivity of the lattice of polymorph F3

The phonons here are calculated in the learned interatomic potential that was used for the structure search.

Phonons carry heat in two ways. Each mode travels as a particle until it is scattered, which gives κ = Σ c·v·v·τ/V from its heat capacity c, group velocity v and lifetime τ. Where branches lie closer together than their widths, heat also passes between them like a wave. That second part, the coherence, comes from the terms of the Green–Kubo formula that join two different branches at one wave vector, each weighted by a Lorentzian of their difference in frequency with the sum of their widths. It is negligible in simple crystals, but its share grows with temperature, and it can dominate in large or soft cells. Both need the modes' widths, and so the cubic part of the energy.

Polymorph F3 is an ensemble of orderings, and the values are those of ordering F3-1 (P-1, 28 atoms) alone. It stands for 96% of the weight at 300 K, which is its own and that of any other orderings that weren't calculated and are assigned to it. It is periodic, so disorder among the sites isn't included.

### Polymorph F3

The structure (28 atoms in the primitive cell) is at rest in the potential, and its harmonic constants come from a supercell of 1708 atoms.

#### How anharmonic it is

Six supercells were drawn at each temperature from the harmonic phonons' own distribution of displacements, with zero-point motion and without modes under 0.3 THz. The measure is the rms of the force that the harmonic constants miss, over the rms of the whole force. The test's supercell is smaller than the phonons', and has harmonic constants of its own. Perturbation theory is taken here to be rough where that passes 0.4.

| T (K) | All atoms | Si | Se | Sn | Hg |
| --- | --- | --- | --- | --- | --- |
| 100 | 0.142 | 0.135 | 0.147 | 0.139 | 0.151 |
| 300 | 0.194 | 0.179 | 0.199 | 0.210 | 0.222 |
| 600 | 0.270 | 0.249 | 0.273 | 0.280 | 0.350 |

#### Third-order force constants

Each atom of the primitive cell was moved by ±0.03 Å along each axis, together with each atom within 6.46 Å of it, in a supercell of 112 atoms. That took 38,520 supercells. From the force F on a third atom, Φ = −[F(+,+) − F(+,−) − F(−,+) + F(−,−)]/(4h²), where h is the step. The constants were kept for the 20,302 ordered sets of three atoms, the first in the primitive cell, that all lie within that range of one another. They should not depend on the order of the three, and averaging over the orders changed them by 0.56%. They should also sum to zero over any one atom, since moving the whole crystal costs nothing. The cut-off breaks that rule slightly, and restoring it changed them by 0.77%.

#### Widths

A mode decays into two others, or merges with one, at a rate given by the golden rule, and its width is that rate over 2π. The sum runs over a mesh of 224 wave vectors, of which 114 are distinct, with tetrahedra for the conservation of energy. Natural isotopes add a width that doesn't depend on temperature. Widths here are full widths in THz, and a lifetime is τ = 1/(2π × width). These are the optical modes at Γ. The rule fails for a mode that is wider than its frequency, and overstates the isotopes' width in a flat branch. No separate long-range electric term is added to the phonons, so the splitting of longitudinal from transverse optical modes is missing at Γ and rough near it.

| Mode | THz | Width at 100 K | 300 K | 600 K | From isotopes | Lifetime at 300 K (ps) |
| --- | --- | --- | --- | --- | --- | --- |
| 4 | 0.68 | 0.0043 | 0.0134 | 0.0270 | 0.0000 | 11.8 |
| 5 | 0.97 | 0.0065 | 0.0206 | 0.0415 | 0.0002 | 7.65 |
| 6 | 0.99 | 0.0057 | 0.0182 | 0.0367 | 0.0001 | 8.71 |
| 7 | 1.06 | 0.0039 | 0.0127 | 0.0258 | 0.0001 | 12.5 |
| 8 | 1.18 | 0.0042 | 0.0138 | 0.0279 | 0.0002 | 11.4 |
| 9 | 1.23 | 0.0087 | 0.0276 | 0.0555 | 0.0002 | 5.73 |
| 10 | 1.28 | 0.0083 | 0.0263 | 0.0529 | 0.0002 | 6.02 |
| 11 | 1.36 | 0.0096 | 0.0299 | 0.0600 | 0.0005 | 5.24 |
| 12 | 1.43 | 0.0048 | 0.0152 | 0.0306 | 0.0003 | 10.2 |
| 13 | 1.44 | 0.0057 | 0.0183 | 0.0369 | 0.0002 | 8.62 |
| 14 | 1.51 | 0.0080 | 0.0254 | 0.0510 | 0.0006 | 6.12 |
| 15 | 1.65 | 0.0081 | 0.0265 | 0.0536 | 0.0007 | 5.86 |
| 16 | 1.70 | 0.0074 | 0.0234 | 0.0471 | 0.0007 | 6.61 |
| 17 | 1.74 | 0.0076 | 0.0248 | 0.0502 | 0.0012 | 6.11 |
| 18 | 1.81 | 0.0075 | 0.0238 | 0.0479 | 0.0006 | 6.52 |
| 19 | 1.89 | 0.0119 | 0.0367 | 0.0738 | 0.0015 | 4.16 |
| 20 | 1.93 | 0.0075 | 0.0249 | 0.0504 | 0.0015 | 6.04 |
| 21 | 1.97 | 0.0102 | 0.0328 | 0.0663 | 0.0034 | 4.40 |
| 22 | 2.07 | 0.0230 | 0.0709 | 0.1425 | 0.0018 | 2.19 |
| 23 | 2.26 | 0.0086 | 0.0272 | 0.0548 | 0.0005 | 5.74 |
| 24 | 2.28 | 0.0084 | 0.0266 | 0.0536 | 0.0010 | 5.76 |
| 25 | 2.41 | 0.0171 | 0.0520 | 0.1044 | 0.0031 | 2.89 |
| 26 | 2.51 | 0.0138 | 0.0422 | 0.0846 | 0.0033 | 3.50 |
| 27 | 2.56 | 0.0115 | 0.0354 | 0.0711 | 0.0022 | 4.23 |
| 28 | 2.60 | 0.0140 | 0.0423 | 0.0848 | 0.0010 | 3.67 |
| 29 | 2.73 | 0.0112 | 0.0353 | 0.0713 | 0.0023 | 4.23 |
| 30 | 2.73 | 0.0125 | 0.0394 | 0.0794 | 0.0025 | 3.80 |
| 31 | 2.77 | 0.0166 | 0.0503 | 0.1008 | 0.0027 | 3.00 |
| 32 | 2.90 | 0.0127 | 0.0382 | 0.0765 | 0.0013 | 4.03 |
| 33 | 2.96 | 0.0193 | 0.0594 | 0.1192 | 0.0036 | 2.53 |
| 34 | 3.11 | 0.0131 | 0.0411 | 0.0828 | 0.0009 | 3.78 |
| 35 | 3.29 | 0.0234 | 0.0692 | 0.1383 | 0.0053 | 2.14 |
| 36 | 3.48 | 0.0117 | 0.0361 | 0.0726 | 0.0051 | 3.86 |
| 37 | 3.60 | 0.0108 | 0.0331 | 0.0664 | 0.0013 | 4.63 |
| 38 | 3.63 | 0.0093 | 0.0307 | 0.0624 | 0.0025 | 4.80 |
| 39 | 3.73 | 0.0137 | 0.0411 | 0.0823 | 0.0057 | 3.40 |
| 40 | 3.75 | 0.0161 | 0.0497 | 0.0999 | 0.0053 | 2.89 |
| 41 | 3.95 | 0.0128 | 0.0384 | 0.0769 | 0.0057 | 3.61 |
| 42 | 4.04 | 0.0142 | 0.0431 | 0.0864 | 0.0117 | 2.90 |
| 43 | 4.17 | 0.0119 | 0.0369 | 0.0742 | 0.0009 | 4.22 |
| 44 | 4.20 | 0.0092 | 0.0292 | 0.0590 | 0.0031 | 4.93 |
| 45 | 4.47 | 0.0109 | 0.0397 | 0.0823 | 0.0234 | 2.52 |
| 46 | 4.49 | 0.0121 | 0.0350 | 0.0698 | 0.0075 | 3.74 |
| 47 | 4.89 | 0.0103 | 0.0336 | 0.0684 | 0.0000 | 4.74 |
| 48 | 5.18 | 0.0135 | 0.0486 | 0.1007 | 0.0061 | 2.91 |
| 49 | 5.51 | 0.0157 | 0.0516 | 0.1051 | 0.0223 | 2.15 |
| 50 | 5.88 | 0.0139 | 0.0430 | 0.0867 | 0.0707 | 1.40 |
| 51 | 5.94 | 0.0181 | 0.0576 | 0.1165 | 0.1202 | 0.895 |
| 52 | 6.05 | 0.0169 | 0.0536 | 0.1085 | 0.0175 | 2.24 |
| 53 | 6.30 | 0.0228 | 0.0761 | 0.1540 | 0.7138 | 0.201 |
| 54 | 6.37 | 0.0116 | 0.0467 | 0.0978 | 0.0126 | 2.68 |
| 55 | 6.53 | 0.0109 | 0.0384 | 0.0795 | 0.0249 | 2.51 |
| 56 | 6.56 | 0.0121 | 0.0450 | 0.0935 | 0.0121 | 2.79 |
| 57 | 6.65 | 0.0093 | 0.0382 | 0.0809 | 0.0351 | 2.17 |
| 58 | 7.10 | 0.0145 | 0.0441 | 0.0889 | 0.0070 | 3.11 |
| 59 | 7.13 | 0.0162 | 0.0518 | 0.1054 | 0.0061 | 2.75 |
| 60 | 7.16 | 0.0152 | 0.0486 | 0.0989 | 0.0342 | 1.92 |
| 61 | 7.21 | 0.0244 | 0.1013 | 0.2131 | 0.1279 | 0.694 |
| 62 | 7.23 | 0.0174 | 0.0580 | 0.1190 | 0.2861 | 0.463 |
| 63 | 7.44 | 0.0168 | 0.0455 | 0.0900 | 0.1113 | 1.02 |
| 64 | 7.47 | 0.0157 | 0.0422 | 0.0836 | 0.0504 | 1.72 |
| 65 | 7.78 | 0.0142 | 0.0375 | 0.0740 | 0.2030 | 0.662 |
| 66 | 7.84 | 0.0465 | 0.1232 | 0.2432 | 0.0023 | 1.27 |
| 67 | 10.95 | 0.0725 | 0.1872 | 0.3699 | 0.0107 | 0.804 |
| 68 | 11.08 | 0.0379 | 0.1003 | 0.1989 | 0.2191 | 0.498 |
| 69 | 11.47 | 0.0805 | 0.1910 | 0.3725 | 0.1286 | 0.498 |
| 70 | 11.78 | 0.0702 | 0.1787 | 0.3525 | 0.0233 | 0.788 |
| 71 | 12.27 | 0.0203 | 0.0691 | 0.1412 | 0.0099 | 2.01 |
| 72 | 12.42 | 0.0385 | 0.0996 | 0.1966 | 0.0000 | 1.60 |
| 73 | 12.58 | 0.0170 | 0.0496 | 0.0994 | 0.0663 | 1.37 |
| 74 | 12.67 | 0.0254 | 0.0723 | 0.1440 | 0.0239 | 1.66 |
| 75 | 13.02 | 0.0436 | 0.1142 | 0.2245 | 0.0601 | 0.913 |
| 76 | 13.08 | 0.0328 | 0.0869 | 0.1714 | 0.0507 | 1.16 |
| 77 | 13.24 | 0.0281 | 0.0731 | 0.1436 | 0.0647 | 1.16 |
| 78 | 13.56 | 0.0344 | 0.0822 | 0.1597 | 0.0023 | 1.88 |
| 79 | 13.74 | 0.0323 | 0.0743 | 0.1435 | 0.0187 | 1.71 |
| 80 | 13.93 | 0.0209 | 0.0500 | 0.0970 | 0.0429 | 1.71 |
| 81 | 14.10 | 0.0321 | 0.0780 | 0.1514 | 0.0000 | 2.04 |
| 82 | 14.19 | 0.0184 | 0.0460 | 0.0897 | 0.0418 | 1.81 |
| 83 | 14.52 | 0.0262 | 0.0593 | 0.1140 | 0.0000 | 2.68 |
| 84 | 15.10 | 0.0224 | 0.0526 | 0.1014 | 0.0000 | 3.03 |

Over the whole mesh at 300 K, with the branches numbered by frequency and the means weighted by heat capacity:

| Branch | Mean THz | Heat capacity (kJ/(m³ K)) | Mean speed (km/s) | Mean width (THz) | Particle conductivity (mW/(m K)) |
| --- | --- | --- | --- | --- | --- |
| 1 | 0.58 | 17.8 | 0.966 | 0.0103 | 147.3 |
| 2 | 0.70 | 18.0 | 0.860 | 0.0105 | 137.3 |
| 3 | 0.79 | 18.0 | 0.744 | 0.0117 | 101.6 |
| 4 | 0.86 | 18.0 | 0.610 | 0.0132 | 45.6 |
| 5 | 0.95 | 18.0 | 0.455 | 0.0162 | 19.0 |
| 6 | 1.07 | 18.0 | 0.417 | 0.0175 | 13.4 |
| 7 | 1.13 | 18.0 | 0.457 | 0.0188 | 13.9 |
| 8 | 1.21 | 18.0 | 0.470 | 0.0197 | 13.9 |
| 9 | 1.27 | 18.0 | 0.493 | 0.0212 | 14.0 |
| 10 | 1.33 | 18.0 | 0.399 | 0.0221 | 9.0 |
| 11 | 1.39 | 18.0 | 0.391 | 0.0222 | 10.0 |
| 12 | 1.46 | 18.0 | 0.368 | 0.0229 | 7.9 |
| 13 | 1.52 | 18.0 | 0.462 | 0.0240 | 11.4 |
| 14 | 1.60 | 18.0 | 0.392 | 0.0274 | 7.1 |
| 15 | 1.67 | 17.9 | 0.452 | 0.0265 | 9.3 |
| 16 | 1.74 | 17.9 | 0.397 | 0.0278 | 7.0 |
| 17 | 1.82 | 17.9 | 0.372 | 0.0301 | 5.6 |
| 18 | 1.87 | 17.9 | 0.355 | 0.0308 | 4.9 |
| 19 | 1.93 | 17.9 | 0.311 | 0.0314 | 3.6 |
| 20 | 1.98 | 17.9 | 0.303 | 0.0318 | 3.4 |
| 21 | 2.03 | 17.9 | 0.329 | 0.0357 | 3.7 |
| 22 | 2.10 | 17.9 | 0.315 | 0.0444 | 2.8 |
| 23 | 2.19 | 17.9 | 0.353 | 0.0407 | 3.6 |
| 24 | 2.30 | 17.9 | 0.285 | 0.0431 | 2.5 |
| 25 | 2.36 | 17.8 | 0.283 | 0.0414 | 2.4 |
| 26 | 2.42 | 17.8 | 0.298 | 0.0454 | 2.2 |
| 27 | 2.51 | 17.8 | 0.281 | 0.0402 | 2.2 |
| 28 | 2.58 | 17.8 | 0.343 | 0.0411 | 3.2 |
| 29 | 2.66 | 17.8 | 0.320 | 0.0448 | 2.5 |
| 30 | 2.72 | 17.8 | 0.268 | 0.0451 | 1.8 |
| 31 | 2.79 | 17.8 | 0.239 | 0.0417 | 1.5 |
| 32 | 2.86 | 17.7 | 0.189 | 0.0468 | 0.8 |
| 33 | 3.02 | 17.7 | 0.378 | 0.0420 | 4.5 |
| 34 | 3.19 | 17.7 | 0.332 | 0.0425 | 3.2 |
| 35 | 3.35 | 17.6 | 0.251 | 0.0590 | 1.3 |
| 36 | 3.46 | 17.6 | 0.175 | 0.0465 | 0.8 |
| 37 | 3.53 | 17.6 | 0.269 | 0.0434 | 2.2 |
| 38 | 3.63 | 17.6 | 0.260 | 0.0479 | 1.6 |
| 39 | 3.70 | 17.5 | 0.221 | 0.0531 | 1.1 |
| 40 | 3.76 | 17.5 | 0.249 | 0.0506 | 1.8 |
| 41 | 3.89 | 17.5 | 0.408 | 0.0473 | 4.4 |
| 42 | 3.99 | 17.5 | 0.246 | 0.0501 | 2.3 |
| 43 | 4.05 | 17.4 | 0.227 | 0.0479 | 1.6 |
| 44 | 4.22 | 17.4 | 0.271 | 0.0321 | 2.3 |
| 45 | 4.47 | 17.3 | 0.138 | 0.0526 | 0.4 |
| 46 | 4.52 | 17.3 | 0.075 | 0.0673 | 0.1 |
| 47 | 4.95 | 17.1 | 0.137 | 0.0462 | 0.4 |
| 48 | 5.14 | 17.1 | 0.125 | 0.0811 | 0.2 |
| 49 | 5.57 | 16.9 | 0.159 | 0.0786 | 0.4 |
| 50 | 5.87 | 16.8 | 0.166 | 0.0989 | 0.3 |
| 51 | 5.95 | 16.8 | 0.160 | 0.1312 | 0.3 |
| 52 | 6.12 | 16.7 | 0.232 | 0.0620 | 0.9 |
| 53 | 6.29 | 16.6 | 0.086 | 0.3378 | 0.2 |
| 54 | 6.33 | 16.6 | 0.094 | 0.1494 | 0.1 |
| 55 | 6.47 | 16.5 | 0.173 | 0.0700 | 0.5 |
| 56 | 6.56 | 16.5 | 0.203 | 0.0582 | 0.8 |
| 57 | 6.66 | 16.4 | 0.074 | 0.0858 | 0.1 |
| 58 | 7.00 | 16.3 | 0.258 | 0.0671 | 1.4 |
| 59 | 7.16 | 16.2 | 0.098 | 0.1506 | 0.2 |
| 60 | 7.21 | 16.2 | 0.076 | 0.2867 | 0.2 |
| 61 | 7.28 | 16.1 | 0.191 | 0.1145 | 0.6 |
| 62 | 7.32 | 16.1 | 0.264 | 0.0952 | 1.2 |
| 63 | 7.43 | 16.1 | 0.092 | 0.1279 | 0.1 |
| 64 | 7.47 | 16.1 | 0.138 | 0.0967 | 0.3 |
| 65 | 7.78 | 15.9 | 0.098 | 0.1823 | 0.1 |
| 66 | 7.87 | 15.8 | 0.060 | 0.2864 | 0.0 |
| 67 | 10.92 | 14.1 | 0.061 | 0.2900 | 0.0 |
| 68 | 11.07 | 14.0 | 0.056 | 0.2556 | 0.0 |
| 69 | 11.45 | 13.8 | 0.086 | 0.3082 | 0.0 |
| 70 | 11.76 | 13.6 | 0.488 | 0.2267 | 2.7 |
| 71 | 12.12 | 13.3 | 0.393 | 0.1238 | 1.3 |
| 72 | 12.51 | 13.1 | 0.235 | 0.1510 | 0.4 |
| 73 | 12.67 | 13.0 | 0.334 | 0.1469 | 0.9 |
| 74 | 12.75 | 12.9 | 0.303 | 0.1523 | 0.7 |
| 75 | 13.06 | 12.7 | 0.208 | 0.1543 | 0.2 |
| 76 | 13.18 | 12.6 | 0.245 | 0.1196 | 0.4 |
| 77 | 13.29 | 12.6 | 0.168 | 0.1498 | 0.2 |
| 78 | 13.66 | 12.3 | 0.310 | 0.1292 | 0.7 |
| 79 | 13.78 | 12.2 | 0.331 | 0.1487 | 0.6 |
| 80 | 13.91 | 12.1 | 0.321 | 0.1301 | 0.7 |
| 81 | 14.23 | 11.9 | 0.342 | 0.1168 | 0.7 |
| 82 | 14.33 | 11.9 | 0.417 | 0.1345 | 1.1 |
| 83 | 14.61 | 11.7 | 0.176 | 0.1729 | 0.2 |
| 84 | 15.18 | 11.3 | 0.178 | 0.1538 | 0.2 |

The heat capacity comes to 1.38 MJ/(m³ K), and the last column to 0.661 W/(m K). The mean mode moves at 0.29 km/s and has a width of 0.081 THz, against a mean spacing between branches of 15.25/84 = 0.18 THz. Weighted by the particle conductivity, the median speed is 1.14 km/s, the median lifetime 15 ps and the median mean free path 18 nm.

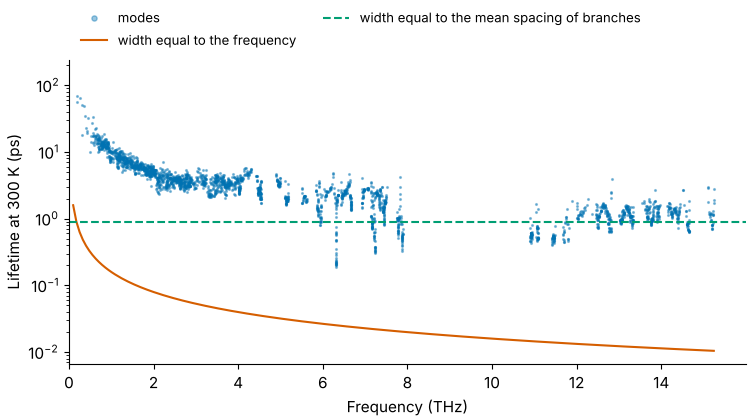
The lifetimes at 300 K of 2,500 modes of F3, picked at random from the mesh's distinct wave vectors. Modes below the dashed line overlap their neighbours, as do some above it where branches crowd. Below the solid line a mode would hardly oscillate, and none of those drawn lies there.

#### The conductivity

Conductivities are in W/(m K). x, y and z are the Cartesian axes in which the conventional cell's unit vectors are a = (1.000, −0.001, 0.001), b = (0.187, 0.982, 0.000), c = (0.067, 0.175, 0.982).

| T (K) | xx | yy | zz | yz | xz | xy | Mean as particles | Mean between branches | Mean in total | Width ÷ frequency, capped at 100%, mean by heat capacity |
| --- | --- | --- | --- | --- | --- | --- | --- | --- | --- | --- |
| 50 | 4.656 | 3.874 | 3.576 | 0.277 | −0.866 | 0.318 | 4.011 | 0.024 | 4.036 | 0.2% |
| 100 | 2.306 | 1.885 | 1.795 | 0.168 | −0.439 | 0.148 | 1.946 | 0.049 | 1.995 | 0.4% |
| 150 | 1.577 | 1.284 | 1.244 | 0.124 | −0.305 | 0.099 | 1.301 | 0.067 | 1.368 | 0.6% |
| 200 | 1.220 | 0.993 | 0.976 | 0.101 | −0.239 | 0.076 | 0.982 | 0.081 | 1.063 | 0.8% |
| 300 | 0.865 | 0.709 | 0.713 | 0.078 | −0.175 | 0.053 | 0.661 | 0.101 | 0.762 | 1.2% |
| 400 | 0.689 | 0.570 | 0.585 | 0.066 | −0.143 | 0.043 | 0.499 | 0.115 | 0.615 | 1.6% |
| 500 | 0.584 | 0.488 | 0.510 | 0.060 | −0.125 | 0.036 | 0.401 | 0.126 | 0.527 | 1.9% |
| 600 | 0.515 | 0.435 | 0.461 | 0.055 | −0.113 | 0.032 | 0.335 | 0.135 | 0.470 | 2.3% |
| 750 | 0.447 | 0.384 | 0.414 | 0.051 | −0.101 | 0.028 | 0.269 | 0.146 | 0.415 | 2.9% |
| 900 | 0.403 | 0.351 | 0.384 | 0.048 | −0.093 | 0.026 | 0.225 | 0.155 | 0.380 | 3.5% |

At 300 K the principal values are 0.544, 0.763 and 0.980, and the terms between branches give 13% of the mean. From 300 to 600 K the mean goes as T to the power −0.70, where particles with a classical heat capacity would give −1. The value at 50 K hangs on few modes, and is the least sure.

With the heat capacity C, the mean conductivity gives the diffusivity κ/C, which sets how fast a change of temperature spreads, and the effusivity √(κC), which sets how much heat a surface takes up.

| T (K) | κ (W/(m K)) | C (MJ/(m³ K)) | Diffusivity (mm²/s) | Effusivity (W √s/(m² K)) |
| --- | --- | --- | --- | --- |
| 100 | 2.00 | 0.927 | 2.15 | 1360 |
| 300 | 0.762 | 1.38 | 0.554 | 1020 |
| 600 | 0.470 | 1.48 | 0.319 | 830 |

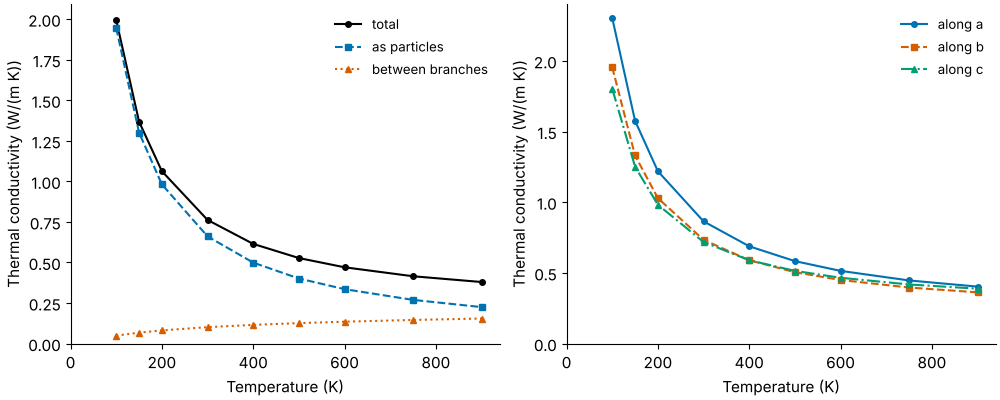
The lattice's thermal conductivity of F3, from the first run (on a mesh, with Lorentzian lines), as the mean over directions with its two parts (left), and in total along the conventional cell's axes (right).

#### Which phonons carry it

| Frequency (THz) | Particle conductivity at 300 K (mW/(m K)) |
| --- | --- |
| 0.00 to 0.76 | 384.2 |
| 0.76 to 1.52 | 157.2 |
| 1.52 to 2.29 | 54.5 |
| 2.29 to 3.05 | 20.5 |
| 3.05 to 3.81 | 15.2 |
| 3.81 to 4.57 | 10.4 |
| 4.57 to 5.34 | 0.6 |
| 5.34 to 6.10 | 1.2 |
| 6.10 to 6.86 | 2.3 |
| 6.86 to 7.62 | 3.9 |
| 7.62 to 8.39 | 0.1 |
| 8.39 to 9.15 | 0.0 |
| 9.15 to 9.91 | 0.0 |
| 9.91 to 10.67 | 0.0 |
| 10.67 to 11.43 | 0.0 |
| 11.43 to 12.20 | 3.4 |
| 12.20 to 12.96 | 2.6 |
| 12.96 to 13.72 | 1.5 |
| 13.72 to 14.48 | 3.1 |
| 14.48 to 15.25 | 0.3 |

| Mean free path up to (nm) | Share of the particle conductivity |
| --- | --- |
| 0.48 | 0.9% |
| 0.96 | 3.5% |
| 1.9 | 9.5% |
| 3.9 | 20.0% |
| 7.7 | 33.3% |
| 15 | 46.2% |
| 31 | 64.6% |
| 62 | 85.4% |

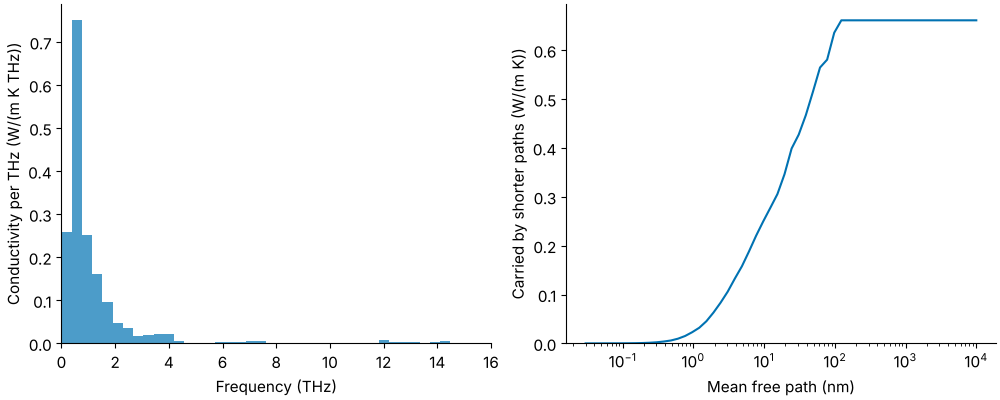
Which phonons of F3 carry the particle part of the conductivity at 300 K, by frequency (left) and accumulated over mean free path (right). Half of it comes from under 0.7 THz, and half from paths shorter than 18 nm.

Walls a distance L apart add a rate of about v/L to each mode. This is the mean conductivity with them, taking the terms between branches as unchanged, beside that of an isotopically pure crystal.

| T (K) | Large crystal | L = 10 nm | L = 30 nm | L = 100 nm | L = 1,000 nm | No isotopes |
| --- | --- | --- | --- | --- | --- | --- |
| 100 | 2.00 | 0.490 | 0.820 | 1.25 | 1.84 | 2.07 |
| 300 | 0.762 | 0.384 | 0.513 | 0.637 | 0.744 | 0.781 |
| 600 | 0.470 | 0.322 | 0.384 | 0.433 | 0.466 | 0.477 |

#### Convergence

At 300 K, as means over directions in W/(m K):

| Run | Wave vectors | Range of the constants (Å) | As particles | Between branches | Total |
| --- | --- | --- | --- | --- | --- |
| Main | 224 | 6.46 | 0.661 | 0.101 | 0.762 |
| Coarser mesh | 90 | 6.46 | 0.577 | 0.102 | 0.679 |
| Coarser mesh and shorter range | 90 | 5.29 | 0.706 | 0.100 | 0.806 |

The runs' differences give an error bar on the mean at 300 K. Where the finer mesh gives more, what a mesh misses is taken to go as its spacing.

| Source | Arithmetic | Change (W/(m K)) |
| --- | --- | --- |
| Mesh, carried on to an endless one | (0.762 − 0.679)/(∛(224/90) − 1) | 0.234 |
| Range of the constants | 0.806 − 0.679 | 0.127 |

The root of the sum of their squares is 0.266 W/(m K).

A finite mesh misses the longest sound waves, and relaxation times treat collisions that keep the crystal momentum as if they resisted the flow. Both tend to make the value too low, and leaving out four-phonon scattering and defects makes it too high.

### The polymorph's values

At 300 K the mean is 0.8 ± 0.3 W/(m K). That bar is the mean's alone, and covers the mesh and the range of the third-order constants, but those constants weren't tested against DFT for F3. It doesn't cover the harmonic supercell's size, four-phonon scattering, the shift of frequencies with temperature or defects, which may matter more.

At 300 K F3 conducts 0.865, 0.734 and 0.718 W/(m K) along its conventional axes a, b and c. Half of its particle part comes from mean free paths under 18 nm, and grains of 30 nm would bring the mean down to 0.513 W/(m K).

In F3 a coarser mesh changes the value at 300 K by −11%, so it isn't converged to better than that. In F3 a shorter range for the third-order constants changes the value by 19%, so it isn't converged in that range. No separate long-range electric term is added to the phonons, so the splitting of longitudinal from transverse optical modes is missing at Γ and rough near it. The values are for a perfect crystal, and assume that the phase survives at each temperature.



## Powder patterns and thermal motion of polymorph F3

DFT here is VASP in r²SCAN+rVV10.

The phonons here are calculated in the learned interatomic potential that was used for the structure search.

A powder pattern is how a laboratory would recognise the phase. The lines' places follow from the cell by Bragg's law, λ = 2d sin θ, and their strengths from the structure factor F = Σ f·exp(−2π² g·U·g)·exp(2πi g·r), summed over the atoms. Here g is the reciprocal vector of length 1/d, r an atom's place, U its tensor of mean square displacements, and f its scattering strength. For X-rays f starts at the atomic number and falls with sin θ/λ, and for neutrons it's a fixed length, which doesn't grow with the atomic number. Both come from standard tables for neutral, natural atoms. The wavelength is set to λ = 1.5406 Å (copper Kα₁) throughout.

Polymorph F3 is an ensemble of orderings, and the values are those of ordering F3-1 (P-1, 28 atoms) alone. It stands for 96% of the weight at 300 K, which is its own and that of any other orderings that weren't calculated and are assigned to it. It is periodic, so disorder among the sites isn't included.

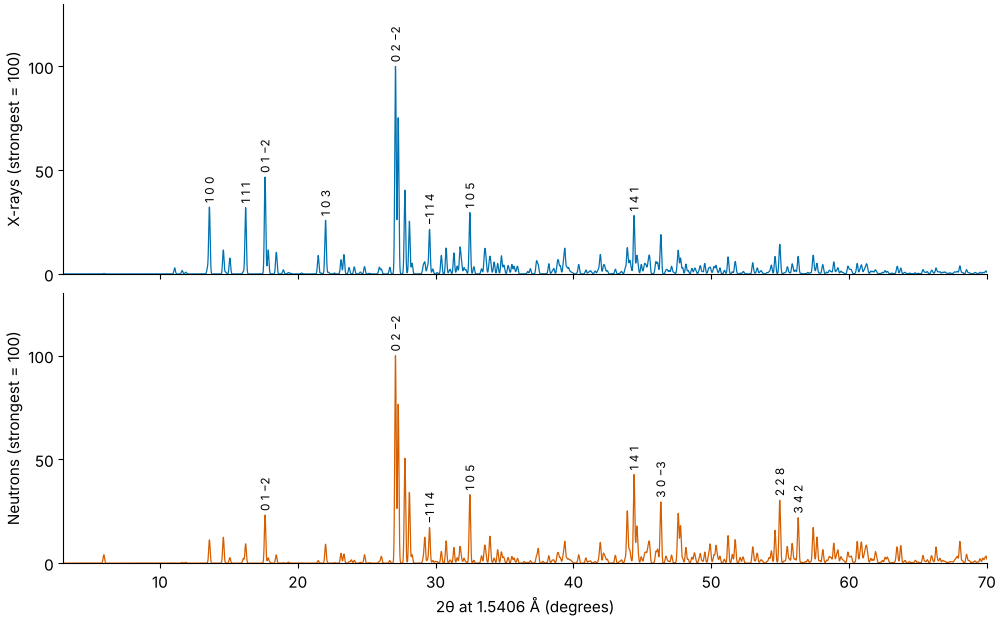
The calculated powder pattern of F3, for X-rays (top) and neutrons (bottom). Lines are given a full width of 0.12°, and some strong peaks are labelled, in the conventional cell of F3, by the reflection that adds the most at their top.

### Polymorph F3

DFT's static cell, in P-1, has a = 6.601, b = 8.220 and c = 15.043 Å, with α = 79.3°, β = 86.2° and γ = 79.3°. The thermal strain comes from the learned potential's phonons in twelve strained cells. To first order it is the elastic compliance times Σ E·γ/V, where E is a mode's energy with its zero-point part, γ its Grüneisen tensor and V the volume. At 300 K that gives 0.30%, 0.26% and 0.80% along a, b and c. The cell then has a = 6.621, b = 8.242 and c = 15.164 Å, with α = 79.4°, β = 85.7° and γ = 79.8°, which is 1.5% larger in volume. The fractional coordinates are left as DFT's.

#### Thermal motion

An atom of mass m has U = Σ E·e·e*/(m·ω²), averaged over the mesh's wave vectors and summed over the branches, where E is a mode's energy with its zero-point part and e the atom's part of its eigenvector. These come from the learned potential's harmonic phonons, on a mesh of 12×10×6. A finite mesh misses a little of the longest waves' motion. At 300 K the distinct sites have the following, in Å², with B = 8π²U for the mean.

| Element and Wyckoff letter | x | y | z | Least U | Middle | Greatest | Mean U | B |
| --- | --- | --- | --- | --- | --- | --- | --- | --- |
| Si i | 0.3819 | 0.3065 | 0.4318 | 0.0125 | 0.0171 | 0.0187 | 0.0161 | 1.27 |
| Si i | 0.8225 | 0.7691 | 0.1494 | 0.0119 | 0.0178 | 0.0186 | 0.0161 | 1.27 |
| Si i | 0.6980 | 0.5135 | 0.3610 | 0.0125 | 0.0169 | 0.0178 | 0.0158 | 1.24 |
| Se i | 0.8973 | 0.5010 | 0.2319 | 0.0135 | 0.0178 | 0.0234 | 0.0182 | 1.44 |
| Se i | 0.1909 | 0.2994 | 0.5657 | 0.0122 | 0.0173 | 0.0225 | 0.0173 | 1.37 |
| Se i | 0.9731 | 0.7466 | 0.0106 | 0.0125 | 0.0182 | 0.0288 | 0.0198 | 1.56 |
| Se i | 0.6478 | 0.4339 | 0.6602 | 0.0147 | 0.0177 | 0.0303 | 0.0209 | 1.65 |
| Se i | 0.5426 | 0.6513 | 0.8893 | 0.0175 | 0.0208 | 0.0339 | 0.0241 | 1.90 |
| Se i | 0.0709 | 0.0256 | 0.7942 | 0.0163 | 0.0184 | 0.0370 | 0.0239 | 1.88 |
| Se i | 0.7370 | 0.8912 | 0.6254 | 0.0170 | 0.0182 | 0.0340 | 0.0231 | 1.82 |
| Se i | 0.4764 | 0.8664 | 0.1299 | 0.0132 | 0.0194 | 0.0288 | 0.0205 | 1.62 |
| Se i | 0.7355 | 0.2463 | 0.4430 | 0.0150 | 0.0166 | 0.0243 | 0.0187 | 1.47 |
| Sn i | 0.6440 | 0.3390 | 0.9564 | 0.0133 | 0.0191 | 0.0235 | 0.0186 | 1.47 |
| Hg i | 0.6043 | 0.0402 | 0.2957 | 0.0137 | 0.0340 | 0.0386 | 0.0288 | 2.27 |

| T (K) | Mean U of Si | Mean U of Se | Mean U of Sn | Mean U of Hg |
| --- | --- | --- | --- | --- |
| 0 | 0.0026 | 0.0024 | 0.0018 | 0.0021 |
| 100 | 0.0062 | 0.0073 | 0.0065 | 0.0098 |
| 200 | 0.0110 | 0.0139 | 0.0125 | 0.0192 |
| 300 | 0.0160 | 0.0207 | 0.0186 | 0.0288 |
| 400 | 0.0211 | 0.0275 | 0.0248 | 0.0383 |
| 600 | 0.0313 | 0.0412 | 0.0371 | 0.0574 |
| 900 | 0.0468 | 0.0617 | 0.0556 | 0.0861 |

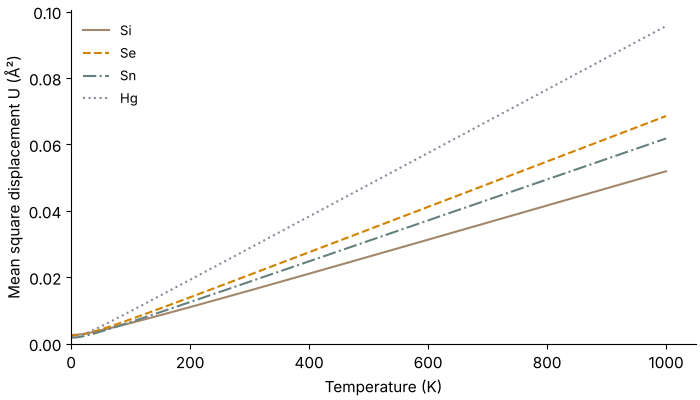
The harmonic mean square displacement along one direction in F3, averaged over directions and over each element's atoms. What remains at 0 K is zero-point motion.

#### The strongest X-ray line, worked through

For 0 2 −2, d = 3.2885 Å, so 2θ = 27.09° and sin θ/λ = 0.1520 per Å. Each element's sum is over its atoms in the calculated cell of 28, and holds their phases and thermal factors.

| Element | f (electrons) | Sum, real part | Imaginary part |
| --- | --- | --- | --- |
| Si | 10.72 | −0.537 | 0.000 |
| Se | 29.08 | −16.500 | 0.000 |
| Sn | 43.18 | 0.182 | 0.000 |
| Hg | 72.04 | −1.864 | 0.000 |

Adding f times each sum gives |F| = 612.0 electrons. The line's strength is |F|² times the number of equivalent reflections, 2, times the Lorentz and polarisation factor (1 + cos²2θ)/(sin²θ·cos θ) = 33.6. Neutrons have the same form without the factor 1 + cos²2θ.

#### Lines

From 2θ = 3.1° to 70°, 263 distinct reflections reach 1% of the strongest for X-rays or for neutrons. These are the 150 strongest. Reflections that overlap are listed apart.

| h k l | d (Å) | 2θ (°) | Equivalents | X-ray F (electrons) | X-ray strength (strongest = 100) | Neutron F (fm) | Neutron strength (strongest = 100) |
| --- | --- | --- | --- | --- | --- | --- | --- |
| 0 0 1 | 14.8900 | 5.93 | 2 | 6.8 | 0.3 | 7.2 | 4.3 |
| 0 1 0 | 7.9869 | 11.07 | 2 | 42.8 | 3.1 | 1.8 | 0.1 |
| 0 1 −1 | 6.5771 | 13.45 | 2 | 49.8 | 2.8 | 2.7 | 0.1 |
| 1 0 0 | 6.5098 | 13.59 | 2 | 174.7 | 33.9 | 27.5 | 11.8 |
| 1 0 1 | 6.0618 | 14.60 | 2 | 112.4 | 12.1 | 31.1 | 13.2 |
| 1 0 −1 | 5.8721 | 15.08 | 2 | 94.5 | 8.0 | 14.8 | 2.8 |
| 1 1 1 | 5.4601 | 16.22 | 2 | 208.4 | 33.7 | 29.8 | 9.8 |
| 0 1 −2 | 5.0265 | 17.63 | 2 | 273.5 | 48.9 | 50.9 | 24.4 |
| 0 0 3 | 4.9633 | 17.86 | 2 | 138.2 | 12.2 | 17.1 | 2.7 |
| 1 1 2 | 4.8085 | 18.44 | 2 | 116.6 | 8.1 | 21.5 | 4.0 |
| 1 0 −2 | 4.7987 | 18.47 | 2 | 77.3 | 3.5 | 5.9 | 0.3 |
| 1 1 −2 | 4.1329 | 21.48 | 2 | 146.6 | 9.3 | 14.3 | 1.3 |
| 0 2 1 | 4.0372 | 22.00 | 2 | 147.5 | 9.0 | 22.5 | 3.1 |
| 1 0 3 | 4.0320 | 22.03 | 2 | 215.2 | 19.1 | 33.5 | 6.8 |
| 1 −1 2 | 3.8403 | 23.14 | 2 | 139.4 | 7.2 | 30.1 | 5.0 |
| 0 2 2 | 3.8063 | 23.35 | 2 | 164.4 | 9.9 | 29.2 | 4.7 |
| 1 2 1 | 3.7471 | 23.73 | 2 | 96.2 | 3.3 | 12.1 | 0.8 |
| 1 2 0 | 3.6894 | 24.10 | 2 | 102.1 | 3.6 | 16.8 | 1.5 |
| 1 2 2 | 3.5806 | 24.85 | 2 | 107.6 | 3.7 | 29.8 | 4.3 |
| 0 2 3 | 3.4156 | 26.07 | 2 | 91.2 | 2.4 | 28.0 | 3.5 |
| 1 1 4 | 3.3384 | 26.68 | 2 | 110.6 | 3.4 | 17.6 | 1.3 |
| 1 −1 3 | 3.2898 | 27.08 | 2 | 142.6 | 5.4 | 35.7 | 5.2 |
| 0 2 −2 | 3.2885 | 27.09 | 2 | 612.0 | 100.0 | 156.3 | 100.0 |
| 1 2 3 | 3.2652 | 27.29 | 2 | 548.9 | 79.2 | 141.5 | 80.9 |
| 2 1 1 | 3.2104 | 27.77 | 2 | 201.9 | 10.3 | 38.3 | 5.7 |
| 2 0 1 | 3.2089 | 27.78 | 2 | 343.0 | 29.8 | 109.1 | 46.5 |
| 2 1 0 | 3.2070 | 27.80 | 2 | 106.5 | 2.9 | 19.8 | 1.5 |
| 1 0 −4 | 3.1728 | 28.10 | 2 | 327.4 | 26.5 | 97.0 | 36.0 |
| 2 0 −1 | 3.1515 | 28.30 | 2 | 149.0 | 5.4 | 33.8 | 4.3 |
| 2 1 −1 | 3.0649 | 29.11 | 2 | 134.6 | 4.2 | 25.8 | 2.4 |
| −1 2 2 | 3.0536 | 29.22 | 2 | 158.1 | 5.7 | 60.4 | 12.9 |
| 1 −2 1 | 3.0343 | 29.41 | 2 | 126.1 | 3.6 | 20.9 | 1.5 |
| −1 1 4 | 3.0191 | 29.56 | 2 | 318.9 | 22.6 | 72.1 | 18.1 |
| 2 0 −2 | 2.9360 | 30.42 | 2 | 212.3 | 9.4 | 42.5 | 6.0 |
| 1 2 4 | 2.9036 | 30.77 | 2 | 254.3 | 13.2 | 59.4 | 11.4 |
| 2 −1 0 | 2.8525 | 31.33 | 2 | 233.4 | 10.7 | 50.6 | 8.0 |
| 2 1 −2 | 2.8317 | 31.57 | 2 | 137.2 | 3.6 | 25.8 | 2.0 |
| −2 1 1 | 2.8142 | 31.77 | 2 | 242.0 | 11.1 | 48.2 | 7.1 |
| 1 −2 2 | 2.8048 | 31.88 | 2 | 172.9 | 5.6 | 26.1 | 2.0 |
| 2 −1 1 | 2.7890 | 32.07 | 2 | 130.4 | 3.2 | 28.9 | 2.5 |
| 1 0 5 | 2.7536 | 32.49 | 2 | 410.9 | 30.6 | 109.1 | 34.6 |
| 2 2 2 | 2.7301 | 32.78 | 2 | 141.1 | 3.5 | 22.3 | 1.4 |
| −2 1 2 | 2.6855 | 33.34 | 2 | 123.4 | 2.6 | 36.9 | 3.8 |
| 2 0 −3 | 2.6693 | 33.55 | 2 | 198.5 | 6.7 | 44.6 | 5.4 |
| 1 0 −5 | 2.6648 | 33.60 | 2 | 173.8 | 5.1 | 38.2 | 4.0 |
| 0 3 0 | 2.6623 | 33.64 | 2 | 161.8 | 4.4 | 25.4 | 1.8 |
| 2 2 −1 | 2.6391 | 33.94 | 2 | 162.5 | 4.3 | 64.4 | 11.1 |
| 1 3 2 | 2.6343 | 34.00 | 2 | 166.8 | 4.6 | 32.0 | 2.7 |
| 0 2 5 | 2.6157 | 34.25 | 2 | 191.4 | 5.9 | 31.3 | 2.6 |
| −1 1 5 | 2.5971 | 34.51 | 2 | 181.9 | 5.3 | 51.3 | 6.8 |
| 2 1 4 | 2.5775 | 34.78 | 2 | 241.5 | 9.1 | 46.7 | 5.6 |
| 2 1 −3 | 2.5651 | 34.95 | 2 | 144.9 | 3.2 | 30.2 | 2.3 |
| 1 −2 3 | 2.5430 | 35.26 | 2 | 137.5 | 2.9 | 32.7 | 2.7 |
| 1 3 3 | 2.5240 | 35.54 | 2 | 179.6 | 4.8 | 37.2 | 3.4 |
| 0 2 −4 | 2.5133 | 35.70 | 2 | 161.3 | 3.8 | 32.7 | 2.6 |
| 0 1 6 | 2.4964 | 35.95 | 2 | 159.6 | 3.7 | 31.9 | 2.5 |
| 1 −1 5 | 2.4351 | 36.88 | 2 | 139.6 | 2.7 | 23.3 | 1.3 |
| 1 2 −4 | 2.4067 | 37.33 | 2 | 190.8 | 4.9 | 33.8 | 2.6 |
| 2 0 −4 | 2.3994 | 37.45 | 2 | 177.2 | 4.2 | 56.9 | 7.2 |
| 1 0 6 | 2.3530 | 38.22 | 2 | 186.2 | 4.4 | 35.1 | 2.7 |
| 1 −3 0 | 2.3317 | 38.58 | 2 | 146.1 | 2.7 | 26.7 | 1.5 |
| −1 3 2 | 2.3176 | 38.83 | 2 | 156.8 | 3.0 | 35.4 | 2.6 |
| −1 2 5 | 2.3121 | 38.92 | 2 | 213.0 | 5.5 | 43.8 | 4.0 |
| 2 1 −4 | 2.3047 | 39.05 | 2 | 183.3 | 4.1 | 36.9 | 2.8 |
| −2 1 4 | 2.2912 | 39.29 | 2 | 212.0 | 5.4 | 39.5 | 3.2 |
| 1 0 −6 | 2.2862 | 39.38 | 2 | 182.4 | 4.0 | 40.4 | 3.3 |
| 2 −2 1 | 2.2861 | 39.38 | 2 | 255.2 | 7.7 | 58.5 | 7.0 |
| −2 2 2 | 2.2783 | 39.52 | 2 | 166.5 | 3.3 | 34.7 | 2.4 |
| 2 3 2 | 2.2712 | 39.65 | 2 | 161.8 | 3.1 | 31.8 | 2.0 |
| −1 3 3 | 2.2314 | 40.39 | 2 | 206.7 | 4.8 | 46.7 | 4.3 |
| 2 3 3 | 2.2042 | 40.91 | 2 | 135.6 | 2.0 | 37.0 | 2.6 |
| 3 1 2 | 2.1536 | 41.92 | 2 | 156.2 | 2.5 | 44.9 | 3.7 |
| 0 1 7 | 2.1508 | 41.97 | 2 | 239.6 | 5.9 | 55.6 | 5.6 |
| 1 1 −6 | 2.1409 | 42.18 | 2 | 178.5 | 3.2 | 49.4 | 4.4 |
| 3 1 −1 | 2.1373 | 42.25 | 2 | 166.2 | 2.8 | 30.3 | 1.7 |
| 2 3 4 | 2.0997 | 43.04 | 2 | 148.9 | 2.2 | 46.7 | 3.8 |
| 2 2 −4 | 2.0664 | 43.77 | 2 | 172.8 | 2.8 | 36.2 | 2.2 |
| 2 −2 3 | 2.0603 | 43.91 | 2 | 360.6 | 12.1 | 123.2 | 25.6 |
| 3 2 0 | 2.0560 | 44.01 | 2 | 139.9 | 1.8 | 46.2 | 3.6 |
| 3 2 2 | 2.0518 | 44.10 | 2 | 249.3 | 5.7 | 56.6 | 5.4 |
| 1 4 1 | 2.0385 | 44.40 | 2 | 567.4 | 29.2 | 163.9 | 44.4 |
| 0 2 7 | 2.0299 | 44.60 | 2 | 305.4 | 8.4 | 103.7 | 17.6 |
| 0 4 1 | 2.0261 | 44.69 | 2 | 210.0 | 3.9 | 52.8 | 4.6 |
| 2 0 6 | 2.0160 | 44.93 | 2 | 231.7 | 4.7 | 44.6 | 3.2 |
| 3 2 −1 | 2.0015 | 45.27 | 2 | 208.0 | 3.8 | 49.0 | 3.8 |
| −3 1 1 | 1.9938 | 45.46 | 2 | 201.4 | 3.5 | 47.7 | 3.6 |
| 3 −1 1 | 1.9918 | 45.50 | 2 | 141.7 | 1.7 | 46.5 | 3.4 |
| −1 1 7 | 1.9903 | 45.54 | 2 | 267.8 | 6.2 | 59.8 | 5.7 |
| −1 3 5 | 1.9718 | 45.99 | 2 | 256.0 | 5.5 | 59.8 | 5.6 |
| 3 1 4 | 1.9668 | 46.12 | 2 | 259.1 | 5.6 | 66.6 | 6.9 |
| 0 2 −6 | 1.9602 | 46.28 | 2 | 155.5 | 2.0 | 47.4 | 3.5 |
| 3 0 −3 | 1.9574 | 46.35 | 2 | 483.3 | 19.2 | 139.6 | 29.9 |
| −3 1 2 | 1.9431 | 46.71 | 2 | 141.4 | 1.6 | 46.2 | 3.2 |
| 2 3 −3 | 1.9270 | 47.12 | 2 | 219.9 | 3.8 | 52.4 | 4.1 |
| 3 0 4 | 1.9110 | 47.54 | 2 | 173.6 | 2.3 | 44.6 | 2.9 |
| 3 2 4 | 1.9084 | 47.61 | 2 | 354.9 | 9.8 | 123.6 | 22.4 |
| 1 2 −6 | 1.9022 | 47.78 | 2 | 314.2 | 7.6 | 111.0 | 18.0 |
| −2 3 2 | 1.8966 | 47.93 | 2 | 202.9 | 3.1 | 39.1 | 2.2 |
| 1 1 −7 | 1.8877 | 48.17 | 2 | 253.5 | 4.9 | 72.8 | 7.6 |
| −3 1 3 | 1.8662 | 48.76 | 2 | 108.6 | 0.9 | 49.1 | 3.4 |
| 3 3 0 | 1.8390 | 49.53 | 2 | 225.9 | 3.6 | 53.9 | 4.0 |
| 2 2 7 | 1.8291 | 49.81 | 2 | 181.7 | 2.3 | 45.6 | 2.8 |
| 1 −4 0 | 1.8255 | 49.92 | 2 | 182.5 | 2.3 | 74.7 | 7.5 |
| 3 1 −4 | 1.8155 | 50.21 | 2 | 204.3 | 2.9 | 52.1 | 3.6 |
| 0 4 5 | 1.8108 | 50.35 | 2 | 231.6 | 3.7 | 79.5 | 8.4 |
| −1 4 3 | 1.8013 | 50.63 | 2 | 210.8 | 3.0 | 49.4 | 3.2 |
| −3 2 1 | 1.7820 | 51.22 | 2 | 355.5 | 8.3 | 101.1 | 13.3 |
| −3 1 4 | 1.7720 | 51.53 | 2 | 128.6 | 1.1 | 59.1 | 4.5 |
| −2 2 6 | 1.7659 | 51.73 | 2 | 250.3 | 4.0 | 83.1 | 8.8 |
| 3 −2 1 | 1.7642 | 51.78 | 2 | 213.7 | 2.9 | 58.4 | 4.3 |
| 2 −3 3 | 1.7262 | 53.00 | 2 | 256.7 | 4.0 | 72.1 | 6.4 |
| 2 2 −6 | 1.7158 | 53.35 | 2 | 201.0 | 2.4 | 56.5 | 3.9 |
| −1 3 7 | 1.6911 | 54.19 | 2 | 127.1 | 0.9 | 46.7 | 2.6 |
| −2 3 5 | 1.6862 | 54.37 | 2 | 238.6 | 3.3 | 60.7 | 4.3 |
| 1 −2 7 | 1.6786 | 54.63 | 2 | 394.0 | 8.8 | 118.9 | 16.5 |
| 3 0 6 | 1.6698 | 54.95 | 2 | 177.6 | 1.8 | 73.9 | 6.3 |
| 2 2 8 | 1.6692 | 54.96 | 2 | 374.0 | 7.8 | 114.8 | 15.2 |
| 0 3 8 | 1.6680 | 55.01 | 2 | 342.4 | 6.5 | 104.5 | 12.6 |
| 0 0 9 | 1.6544 | 55.50 | 2 | 141.5 | 1.1 | 63.6 | 4.6 |
| 1 3 −6 | 1.6531 | 55.54 | 2 | 221.6 | 2.7 | 57.7 | 3.8 |
| 0 4 −4 | 1.6443 | 55.87 | 2 | 286.5 | 4.4 | 89.6 | 9.0 |
| 2 4 −3 | 1.6330 | 56.29 | 2 | 181.9 | 1.8 | 70.7 | 5.6 |
| 2 4 6 | 1.6326 | 56.31 | 2 | 241.7 | 3.1 | 77.3 | 6.6 |
| 3 4 2 | 1.6321 | 56.33 | 2 | 247.2 | 3.2 | 96.8 | 10.4 |
| 4 0 2 | 1.6045 | 57.38 | 2 | 245.5 | 3.1 | 76.6 | 6.3 |
| 4 2 0 | 1.6035 | 57.42 | 2 | 324.6 | 5.3 | 96.4 | 10.0 |
| 3 2 −5 | 1.5971 | 57.67 | 2 | 302.4 | 4.6 | 101.8 | 11.1 |
| 2 0 −8 | 1.5864 | 58.10 | 2 | 190.5 | 1.8 | 59.9 | 3.8 |
| −2 4 3 | 1.5668 | 58.90 | 2 | 201.4 | 1.9 | 55.9 | 3.2 |
| 0 1 −9 | 1.5667 | 58.90 | 2 | 198.5 | 1.9 | 64.0 | 4.2 |
| −3 3 1 | 1.5625 | 59.08 | 2 | 139.2 | 0.9 | 53.5 | 3.0 |
| 3 −1 6 | 1.5595 | 59.20 | 2 | 222.1 | 2.3 | 66.3 | 4.5 |
| −2 4 4 | 1.5268 | 60.60 | 2 | 323.6 | 4.7 | 103.1 | 10.6 |
| 0 5 5 | 1.5225 | 60.79 | 2 | 197.5 | 1.7 | 59.2 | 3.5 |
| 1 1 −9 | 1.5204 | 60.88 | 2 | 158.2 | 1.1 | 53.5 | 2.8 |
| 3 4 −2 | 1.5196 | 60.91 | 2 | 261.8 | 3.0 | 82.1 | 6.6 |
| 3 3 7 | 1.5137 | 61.18 | 2 | 186.2 | 1.5 | 64.4 | 4.1 |
| 0 1 10 | 1.5120 | 61.25 | 2 | 276.6 | 3.4 | 77.6 | 5.9 |
| −1 5 1 | 1.5104 | 61.33 | 2 | 235.4 | 2.4 | 63.9 | 4.0 |
| −2 3 7 | 1.4975 | 61.92 | 2 | 165.8 | 1.2 | 65.3 | 4.1 |
| 0 2 10 | 1.4823 | 62.62 | 2 | 181.7 | 1.4 | 54.9 | 2.9 |
| 0 5 6 | 1.4643 | 63.48 | 2 | 206.8 | 1.7 | 72.0 | 4.8 |
| 3 4 −3 | 1.4587 | 63.75 | 2 | 166.0 | 1.1 | 64.2 | 3.8 |
| 3 −3 3 | 1.4584 | 63.76 | 2 | 188.6 | 1.4 | 65.6 | 4.0 |
| 2 −2 8 | 1.4086 | 66.31 | 2 | 222.3 | 1.8 | 72.9 | 4.6 |
| 0 3 10 | 1.4083 | 66.32 | 2 | 167.2 | 1.0 | 60.4 | 3.2 |
| 3 2 9 | 1.3801 | 67.86 | 2 | 171.3 | 1.0 | 59.1 | 2.9 |
| 2 0 10 | 1.3768 | 68.04 | 2 | 306.7 | 3.3 | 108.8 | 10.0 |
| 3 5 5 | 1.3683 | 68.52 | 2 | 213.4 | 1.6 | 59.6 | 3.0 |
| 3 −4 1 | 1.3438 | 69.95 | 2 | 172.0 | 1.0 | 57.6 | 2.7 |

### Limits

Texture, absorption, anomalous scattering and diffuse scattering are left out. Each ordering is periodic, so lines that come only from its order would be weaker, broader or absent in a disordered sample. Neutrons are strongly absorbed by natural Hg, and that absorption is left out. No separate long-range electric term is added to the phonons, so the splitting of longitudinal from transverse optical modes is missing at Γ and rough near it.



Further known sources of error: the mesh of k-points or wave vectors.

## Local structure and the atoms' vibrations of polymorph F3

The phonons here are calculated in the learned interatomic potential that was used for the structure search.

Total scattering and X-ray absorption fine structure see distances between atoms, blurred by vibration. Neighbours tend to move together, so the blur is less than their separate motions would give. For two atoms joined by the unit vector d, the mean square relative displacement is σ² = d·U₁·d + d·U₂·d − 2⟨(d·u₁)(d·u₂)⟩, where U is an atom's own mean square displacement and the last term is summed over all the phonons with their phases.

Polymorph F3 is an ensemble of orderings, and the values are those of ordering F3-1 (P-1, 28 atoms) alone. It stands for 96% of the weight at 300 K, which is its own and that of any other orderings that weren't calculated and are assigned to it. It is periodic, so disorder among the sites isn't included.

### Polymorph F3

The phonons are the learned potential's, from a supercell of 1708 atoms and a mesh of 12×10×6 wave vectors. Distances are those of its static structure, with no thermal expansion.

#### Near contacts

Each row is a set of contacts that symmetry makes equal, in the first shell of its two elements. Two elements are listed if their shortest distance is within 1.25 times the larger of their nearest-neighbour distances. A shell ends at the widest gap in their distances that begins within 1.35 times the shortest. σ² is in Å². The last column is the share of the two atoms' separate motion at 300 K that their moving together removes.

| Pair | Length (Å) | In the primitive cell | σ² at 20 K | σ² at 100 K | σ² at 200 K | σ² at 300 K | σ² at 450 K | σ² at 600 K | Correlation |
| --- | --- | --- | --- | --- | --- | --- | --- | --- | --- |
| Si–Se | 2.249 | 2 | 0.0019 | 0.0020 | 0.0022 | 0.0027 | 0.0035 | 0.0045 | 92% |
| Si–Se | 2.254 | 2 | 0.0020 | 0.0020 | 0.0023 | 0.0027 | 0.0036 | 0.0046 | 92% |
| Si–Se | 2.267 | 2 | 0.0020 | 0.0020 | 0.0023 | 0.0028 | 0.0037 | 0.0047 | 89% |
| Si–Se | 2.267 | 2 | 0.0020 | 0.0020 | 0.0023 | 0.0028 | 0.0037 | 0.0046 | 91% |
| Si–Se | 2.271 | 2 | 0.0020 | 0.0021 | 0.0024 | 0.0029 | 0.0038 | 0.0049 | 89% |
| Si–Se | 2.282 | 2 | 0.0020 | 0.0021 | 0.0024 | 0.0029 | 0.0038 | 0.0049 | 91% |
| Si–Se | 2.288 | 2 | 0.0021 | 0.0021 | 0.0025 | 0.0031 | 0.0041 | 0.0053 | 91% |
| Si–Se | 2.291 | 2 | 0.0021 | 0.0021 | 0.0025 | 0.0030 | 0.0041 | 0.0052 | 91% |
| Si–Se | 2.292 | 2 | 0.0021 | 0.0022 | 0.0025 | 0.0031 | 0.0041 | 0.0053 | 88% |
| Si–Se | 2.292 | 2 | 0.0021 | 0.0022 | 0.0025 | 0.0031 | 0.0041 | 0.0053 | 90% |
| Si–Se | 2.295 | 2 | 0.0021 | 0.0022 | 0.0025 | 0.0031 | 0.0042 | 0.0054 | 91% |
| Si–Se | 2.296 | 2 | 0.0021 | 0.0021 | 0.0025 | 0.0031 | 0.0041 | 0.0053 | 90% |
| Sn–Se | 2.531 | 2 | 0.0015 | 0.0017 | 0.0023 | 0.0031 | 0.0044 | 0.0058 | 91% |
| Sn–Se | 2.539 | 2 | 0.0015 | 0.0017 | 0.0023 | 0.0032 | 0.0045 | 0.0060 | 92% |
| Sn–Se | 2.544 | 2 | 0.0016 | 0.0017 | 0.0024 | 0.0032 | 0.0046 | 0.0060 | 91% |
| Sn–Se | 2.550 | 2 | 0.0016 | 0.0018 | 0.0025 | 0.0034 | 0.0049 | 0.0064 | 91% |
| Hg–Se | 2.470 | 2 | 0.0013 | 0.0015 | 0.0021 | 0.0029 | 0.0041 | 0.0054 | 92% |
| Hg–Se | 2.478 | 2 | 0.0014 | 0.0016 | 0.0022 | 0.0031 | 0.0044 | 0.0058 | 92% |

Where a shell is narrow, a measurement sees its thermal σ² and the static variance of its lengths added together. By kind, and split at any gap of over 0.2 Å, these are:

| Pair | Contacts in the primitive cell | Mean length (Å) | Static variance (Å²) | Thermal σ² at 20 K (Å²) | At 300 K | Range of lengths (Å) | Range of σ² at 300 K |
| --- | --- | --- | --- | --- | --- | --- | --- |
| Si–Se | 24 | 2.279 | 0.0002 | 0.0020 | 0.0029 | 2.249 to 2.296 | 0.0027 to 0.0031 |
| Sn–Se | 8 | 2.541 | 0.0000 | 0.0016 | 0.0032 | 2.531 to 2.550 | 0.0031 to 0.0034 |
| Hg–Se | 4 | 2.474 | 0.0000 | 0.0013 | 0.0030 | 2.470 to 2.478 | 0.0029 to 0.0031 |

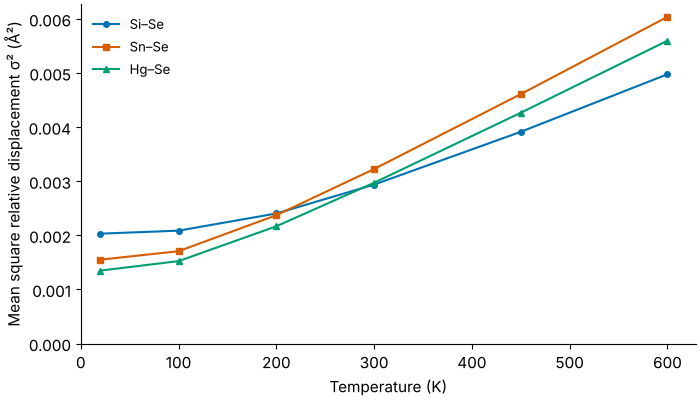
The mean σ² of each kind of near contact in F3. A stiff bond has a small value that rises slowly.

#### Pair distribution

Every pair within 13.5 Å adds a Gaussian of variance σ² at its distance. With ρᵢⱼ(r) the pairs of two elements per Å and per atom, each counted from both of its atoms, ρ the atoms per Å³ and w an element's weight, G(r) = Σ wᵢ·wⱼ·ρᵢⱼ(r)/(⟨w⟩²·r) − 4πr·ρ. Here ρ = 1/27.307. For X-rays w is taken as the atomic number, and for neutrons it is the natural element's scattering length in pymatgen's table. At 300 K, in 1/Å²:

| r (Å) | X-rays | neutrons |
| --- | --- | --- |
| 1.20 | −0.55 | −0.55 |
| 1.30 | −0.60 | −0.60 |
| 1.40 | −0.64 | −0.64 |
| 1.50 | −0.69 | −0.69 |
| 1.60 | −0.74 | −0.74 |
| 1.70 | −0.78 | −0.78 |
| 1.80 | −0.83 | −0.83 |
| 1.90 | −0.87 | −0.87 |
| 2.00 | −0.92 | −0.92 |
| 2.10 | −0.95 | −0.95 |
| 2.20 | −0.15 | 0.27 |
| 2.30 | 0.94 | 1.92 |
| 2.40 | 0.03 | −0.07 |
| 2.50 | 2.39 | 1.37 |
| 2.60 | 0.25 | −0.27 |
| 2.70 | −1.19 | −1.21 |
| 2.80 | −1.26 | −1.25 |
| 2.90 | −1.20 | −1.19 |
| 3.00 | −1.09 | −1.11 |
| 3.10 | −0.87 | −0.97 |
| 3.20 | −0.52 | −0.69 |
| 3.30 | −0.09 | −0.37 |
| 3.40 | 0.15 | 0.00 |
| 3.50 | 0.41 | 0.57 |
| 3.60 | 0.69 | 1.05 |
| 3.70 | 1.20 | 1.66 |
| 3.80 | 1.39 | 1.88 |
| 3.90 | 0.75 | 1.13 |
| 4.00 | 0.07 | 0.29 |
| 4.10 | 0.14 | 0.29 |
| 4.20 | 0.60 | 0.74 |
| 4.30 | 0.89 | 1.02 |
| 4.40 | 0.82 | 0.91 |
| 4.50 | 0.50 | 0.54 |
| 4.60 | 0.17 | 0.18 |
| 4.70 | −0.14 | −0.13 |
| 4.80 | −0.49 | −0.52 |
| 4.90 | −0.68 | −0.72 |
| 5.00 | −0.76 | −0.83 |
| 5.10 | −0.75 | −0.86 |
| 5.20 | −0.61 | −0.74 |
| 5.30 | −0.59 | −0.73 |
| 5.40 | −0.72 | −0.81 |
| 5.50 | −0.86 | −0.88 |
| 5.60 | −0.91 | −0.92 |
| 5.70 | −0.77 | −0.88 |
| 5.80 | −0.59 | −0.81 |
| 5.90 | −0.59 | −0.83 |
| 6.00 | −0.59 | −0.78 |
| 6.10 | −0.37 | −0.52 |
| 6.20 | 0.03 | −0.06 |
| 6.30 | 0.57 | 0.52 |
| 6.40 | 1.17 | 1.12 |
| 6.50 | 1.65 | 1.56 |
| 6.60 | 1.78 | 1.69 |
| 6.70 | 1.49 | 1.51 |
| 6.80 | 0.95 | 1.12 |
| 6.90 | 0.41 | 0.65 |
| 7.00 | 0.11 | 0.34 |
| 7.10 | 0.05 | 0.23 |
| 7.20 | 0.02 | 0.14 |
| 7.30 | −0.14 | −0.06 |
| 7.40 | −0.39 | −0.33 |
| 7.50 | −0.58 | −0.51 |
| 7.60 | −0.63 | −0.53 |
| 7.70 | −0.48 | −0.38 |
| 7.80 | −0.14 | −0.10 |
| 7.90 | 0.28 | 0.24 |
| 8.00 | 0.59 | 0.49 |

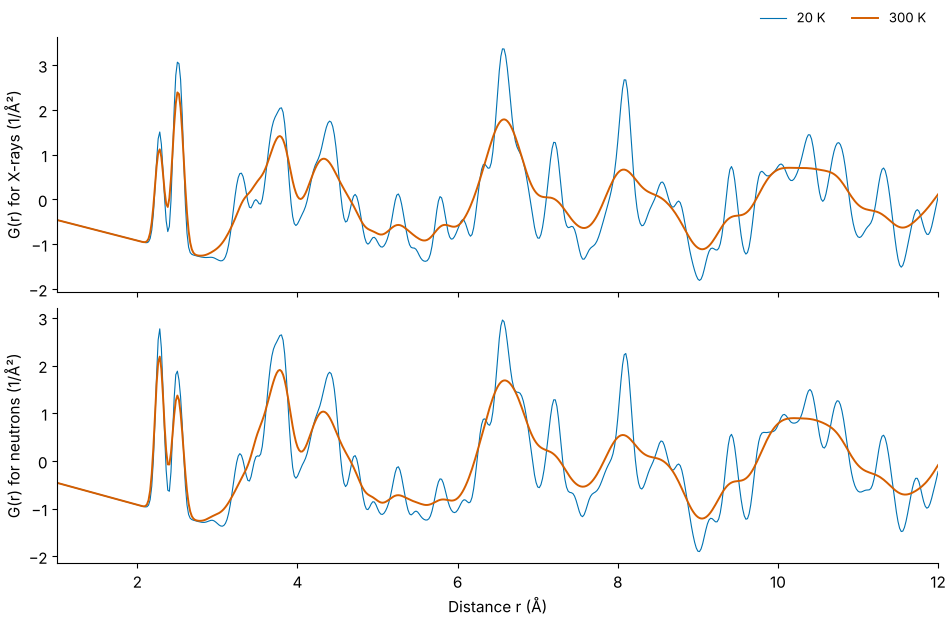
The reduced pair distribution function of F3 at 20 and 300 K, weighted for X-rays and for neutrons. The peaks' widths come from harmonic vibration alone, with no instrument's blur.

#### Kinetic energies and isotopes

An atom's kinetic energy K is half of its share of every mode's energy, and its mean force constant is its mass times its mean square angular frequency. K exceeds the classical 3kT/2 by an amount that, when hot, goes as the force constant over the mass, so among one element's sites the stiffest draws the heavy isotopes most. Modes too soft to count elsewhere are given their classical energy here. For a nominal isotope one unit heavier than the element's mean mass m, whether or not it has one, ln β = (K/kT − 3/2)/(m + 1), to first order in the mass. For the first site below at 300 K that is (49.784/25.852 − 1.5)/(28.09 + 1) = 14.64×10⁻³. Between two phases at equilibrium the difference of their 1000 ln β is the vibrational part of the fractionation, per thousand. In the heaviest elements the nucleus's size matters more.

| Element | Atoms | Nearest neighbour (Å) | K at 20 K (meV) | K at 300 K | K at 600 K | Force constant (N/m) | 1000 ln β at 300 K | At 600 K |
| --- | --- | --- | --- | --- | --- | --- | --- | --- |
| Si | 2 | 2.249 | 34.915 | 49.784 | 83.350 | 263 | 14.64 | 3.85 |
| Si | 2 | 2.254 | 35.036 | 49.798 | 83.350 | 263 | 14.66 | 3.85 |
| Si | 2 | 2.267 | 35.289 | 49.999 | 83.468 | 268 | 14.92 | 3.93 |
| Se | 2 | 2.271 | 13.766 | 41.072 | 78.736 | 149 | 1.11 | 0.29 |
| Se | 2 | 2.288 | 14.070 | 41.091 | 78.744 | 150 | 1.12 | 0.29 |
| Se | 2 | 2.267 | 13.431 | 40.918 | 78.651 | 138 | 1.04 | 0.26 |
| Se | 2 | 2.267 | 13.617 | 41.173 | 78.791 | 156 | 1.16 | 0.30 |
| Se | 2 | 2.539 | 12.700 | 40.622 | 78.491 | 118 | 0.89 | 0.23 |
| Se | 2 | 2.254 | 13.422 | 40.961 | 78.674 | 141 | 1.06 | 0.27 |
| Se | 2 | 2.249 | 13.529 | 40.975 | 78.682 | 142 | 1.06 | 0.27 |
| Se | 2 | 2.292 | 13.128 | 40.780 | 78.578 | 129 | 0.97 | 0.25 |
| Se | 2 | 2.282 | 14.017 | 41.191 | 78.798 | 157 | 1.17 | 0.30 |
| Sn | 2 | 2.531 | 13.721 | 40.933 | 78.651 | 207 | 0.70 | 0.18 |
| Hg | 2 | 2.470 | 7.045 | 39.524 | 77.934 | 121 | 0.14 | 0.04 |

### Limits

The motion is harmonic, so the peaks are symmetric. These values have no error bar of their own. No separate long-range electric term is added to the phonons, so the splitting of longitudinal from transverse optical modes is missing at Γ and rough near it. Neutrons are strongly absorbed by natural Hg, and that absorption is left out.

## Optical properties of Si3SnHgSe9 in polymorph F3

Values are for ordering F3-1 (P-1) alone. It stands for 96% of this polymorph's weight at 300 K, which includes any orderings that have no DFT of their own.

#### Set-up

The cell has 28 atoms, and these vectors in Å, which fix the axes x, y and z and all fractional coordinates: a₁ = (6.6012, -0.0070, 0.0028); a₂ = (1.5300, 8.0766, 0.0017); a₃ = (0.9960, 2.6548, 14.7732). The ground state is that of r²SCAN+rVV10 in VASP, at 600 eV on a 3×2×1 mesh, with 200 valence electrons.

```
       N       E                     dE             d eps       ncg     rms          rms(c)
DAV:   1    -0.465025345041E+03   -0.46503E+03   -0.51916E+00  1856   0.128E+01    0.424E+00
DAV:   2    -0.464931452864E+03    0.93892E-01   -0.34866E-01  2008   0.452E+00    0.295E+00
DAV:   3    -0.464937582590E+03   -0.61297E-02   -0.19643E-01  1952   0.205E+00    0.822E-01
DAV:   4    -0.464933490542E+03    0.40920E-02   -0.33654E-02  1944   0.125E+00    0.503E-01
DAV:   5    -0.464933785176E+03   -0.29463E-03   -0.42181E-03  1848   0.273E-01    0.173E-01
DAV:   6    -0.464933557171E+03    0.22800E-03   -0.94254E-04  1904   0.251E-01    0.426E-02
DAV:   7    -0.464933531100E+03    0.26071E-04   -0.10812E-04  1536   0.531E-02    0.335E-02
DAV:   8    -0.464933501068E+03    0.30032E-04   -0.11064E-05   912   0.347E-02    0.110E-02
DAV:   9    -0.464933502187E+03   -0.11189E-05   -0.35522E-06   832   0.377E-02
   1 F= -.46493350E+03 E0= -.46493350E+03  d E =-.290611E-26
```

Its density was then held while many empty bands were found on other meshes. ε₂ is the sum of the squared dipoles of all the vertical transitions at each energy, broadened by Gaussians of 0.1 eV, since tetrahedra need too much memory in so large a cell. This treats electrons and holes as independent, so it has no excitons, no local fields and no transitions that need a phonon. These are the optical run's main settings.

```
ENCUT = 600
NBANDS = 325
ISMEAR = 0
SIGMA = 0.1
METAGGA = R2SCAN
LUSE_VDW = True
BPARAM = 11.95
CPARAM = 0.0093
ICHARG = 11
LOPTICS = True
OMEGAMAX = 120
NEDOS = 12001
CSHIFT = 1e-06
```

#### Convergence

Both meshes are moved off Γ by half a step, along each axis that has more than one point. A point that lies right on a light band's edge gives that edge too much weight. Here the edge isn't at Γ, so the mesh whose least direct gap is nearer the true one may overshoot, and the other fall short.

On the 4×4×2 mesh VASP's real part begins with the static tensor:

```
  frequency dependent      REAL DIELECTRIC FUNCTION (independent particle, no local field effects) density-density
     E(ev)        X           Y           Z
    0.000000    7.094787    6.574712    6.693855
```

On the 6×5×3 mesh VASP's real part begins with the static tensor:

```
  frequency dependent      REAL DIELECTRIC FUNCTION (independent particle, no local field effects) density-density
     E(ev)        X           Y           Z
    0.000000    7.119071    6.576842    6.694764
```

| Mesh | Distinct points | Bands | Complete to (eV) | Least direct gap (eV) | ε₁(0) along x | Along y | Along z | Mean |
| --- | --- | --- | --- | --- | --- | --- | --- | --- |
| 4×4×2 | 16 | 336 | 23.83 | 1.977 | 7.093 | 6.573 | 6.693 | 6.786 |
| 6×5×3 | 45 | 336 | 23.74 | 1.919 | 7.117 | 6.576 | 6.693 | 6.796 |

A run is complete up to its top band's lowest level, measured from the valence top. VASP rounds the number of bands up to suit its processors, so two meshes can have unlike numbers. The finer mesh is the one used from here on. As a check, the static limit was also summed directly from the dipoles at the mesh's points, as ε = 1 + (8π e²/V) Σ w r²/ΔE, where r² is the squared dipole as a mean over x, y and z, with e² = 14.400 eV Å, V = 787.75 Å³ and w each point's weight with its spins. That gives 6.795, against 6.797 from VASP. Up to 21 eV, where both runs are complete, this sum is 6.748 on the coarser mesh and 6.757 on the finer. The table shows how this sum and the oscillator strengths build up with the transitions' energy.

| Up to (eV) | ε₁(0) so far | Electrons' worth of strength |
| --- | --- | --- |
| 2 | 1.005 | 0.01 |
| 3 | 1.491 | 1.80 |
| 4 | 2.343 | 7.91 |
| 5 | 3.407 | 20.25 |
| 6 | 4.405 | 37.42 |
| 7 | 5.187 | 56.13 |
| 8 | 5.727 | 73.40 |
| 9 | 6.081 | 87.88 |
| 10 | 6.303 | 99.28 |
| 12 | 6.538 | 115.12 |
| 14 | 6.637 | 124.56 |
| 16 | 6.692 | 131.52 |
| 18 | 6.727 | 137.22 |
| 20 | 6.749 | 141.73 |
| 22 | 6.764 | 145.43 |
| 24 | 6.774 | 148.59 |
| 26 | 6.781 | 151.11 |
| 28 | 6.786 | 153.26 |
| 30 | 6.790 | 154.74 |
| all | 6.795 | 160.68 |

A complete set of bands would give about the cell's 200 electrons, so 39 are missing, all in transitions above 23.74 eV. One electron's strength at the energy ΔE adds (4π e² ħ²/mV)/ΔE² = 1.75 eV²/ΔE² to the static permittivity. So the permittivity here is too low, by at most 39 × 1.75/23.74² = 0.12, and by less as far as those transitions lie higher.

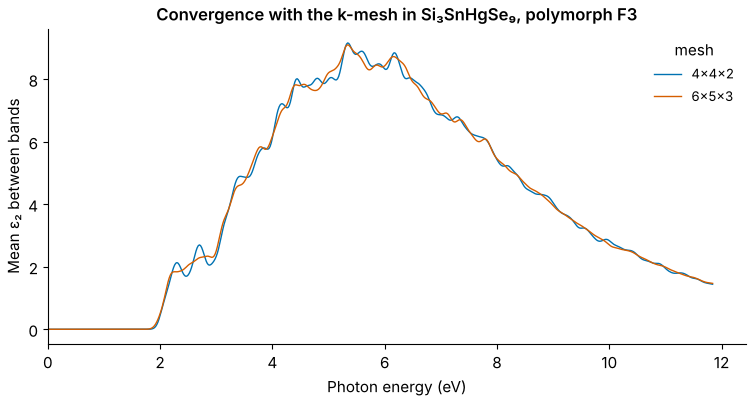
The mean ε₂ of transitions between bands on each k-mesh, as calculated, with no shift and no further smoothing.

#### The gap

The band edges were sought on the finer mesh and in a further run at the held density, at Γ and at the band edges' own points. These are VASP's levels in eV round the gap, where the edges and the least direct gap lie.

```
 k-point     2 :       0.0000   -0.5000    0.0000
  band No.  band energies     occupation
     99       1.6874      2.00000
    100       1.7961      2.00000
    101       4.0942      0.00000
    102       4.1749      0.00000
 k-point     3 :       0.5000    0.0000    0.0000
  band No.  band energies     occupation
     99       1.6850      2.00000
    100       1.7015      2.00000
    101       3.5538      0.00000
    102       3.6572      0.00000
```

So r²SCAN+rVV10 has the valence top at (0, -0.5, 0) and the conduction bottom at (0.5, 0, 0), and its gap is 3.5538 − 1.7961 = 1.758 eV. The least direct gap is 1.852 eV, at (0.5, 0, 0).

A semilocal functional tends to make gaps too narrow, so the levels were calculated again in the hybrid HSE06. A gap needs fewer k-points than a spectrum does. It was run at 500 eV on a 3×2×1 mesh, with the band edges' own points added at no weight where the mesh lacks them. r²SCAN was run first with the same settings and no rVV10, to give the starting orbitals and a gap to compare with.

```
 k-point     3 :       0.0000    0.5000    0.0000
  band No.  band energies     occupation
     99       1.6985      2.00000
    100       1.8049      2.00000
    101       4.1129      0.00000
    102       4.1901      0.00000
 k-point     5 :       0.5000    0.0000    0.0000
  band No.  band energies     occupation
     99       1.6933      2.00000
    100       1.7128      2.00000
    101       3.5758      0.00000
    102       3.6759      0.00000
```

Its gap is 3.5758 − 1.8049 = 1.771 eV, and its least direct gap among these few points 1.863 eV. The hybrid then took these settings and cycles.

```
ENCUT = 500
NBANDS = 128
GGA = PE
LHFCALC = True
HFSCREEN = 0.20787
PRECFOCK = Fast
```

```
       N       E                     dE             d eps       ncg     rms          rms(c)
DAV:   1    -0.139008463150E+03   -0.13901E+03   -0.38289E+00  1792   0.921E+00    0.154E+00
DAV:   2    -0.139055845667E+03   -0.47383E-01   -0.34332E-01  2240   0.224E+00    0.179E+00
DAV:   3    -0.139049173456E+03    0.66722E-02   -0.14425E-02  1968   0.512E-01    0.141E+00
DAV:   4    -0.139046869373E+03    0.23041E-02   -0.81676E-03  1936   0.287E-01    0.109E+00
DAV:   5    -0.139046741420E+03    0.12795E-03   -0.27729E-03  1808   0.171E-01    0.827E-01
DAV:   6    -0.139046744812E+03   -0.33920E-05   -0.39020E-04   912   0.106E-01    0.621E-01
DAV:   7    -0.139046730079E+03    0.14733E-04   -0.17888E-04   880   0.197E-01
   1 F= -.13904673E+03 E0= -.13904673E+03  d E =-.219946E-15
```

These are its levels at every point that was run.

```
 k-point     1 :       0.0000    0.0000    0.0000
  band No.  band energies     occupation
     99       1.2995      2.00000
    100       1.3218      2.00000
    101       3.8830      0.00000
    102       4.0660      0.00000
 k-point     2 :       0.3333    0.0000    0.0000
  band No.  band energies     occupation
     99       1.2942      2.00000
    100       1.3386      2.00000
    101       3.9956      0.00000
    102       4.0341      0.00000
 k-point     3 :       0.0000    0.5000    0.0000
  band No.  band energies     occupation
     99       1.3439      2.00000
    100       1.4462      2.00000
    101       4.3679      0.00000
    102       4.4763      0.00000
 k-point     4 :       0.3333    0.5000    0.0000
  band No.  band energies     occupation
     99       1.2930      2.00000
    100       1.4108      2.00000
    101       4.2873      0.00000
    102       4.4001      0.00000
 k-point     5 :       0.5000    0.0000    0.0000
  band No.  band energies     occupation
     99       1.3335      2.00000
    100       1.3409      2.00000
    101       3.7988      0.00000
    102       3.9283      0.00000
```

The valence top lies at (0, 0.5, 0) and the conduction bottom at (0.5, 0, 0), so the gap is 3.7988 − 1.4462 = 2.353 eV. Among these points the least direct gap is 2.458 eV, at (0.5, 0, 0). At the same settings the hybrid thus changes the gap by +0.582 eV. Those settings, with no rVV10, a lower cutoff and fewer points, take the gap from r²SCAN+rVV10's 1.758 to 1.771 eV, which no error bar here covers. Against the gap of the spectrum's own bands, HSE06's lies 2.3526 − 1.7577 = 0.5949 eV higher. Moving all their empty levels up by that puts their least direct gap at 1.852 + 0.595 = 2.45 eV.

For an error bar both were run again on a 2×2×1 mesh. First r²SCAN, then HSE06:

```
 k-point     3 :       0.0000    0.5000    0.0000
  band No.  band energies     occupation
     99       1.7027      2.00000
    100       1.8045      2.00000
    101       4.1129      0.00000
    102       4.1865      0.00000
 k-point     2 :       0.5000    0.0000    0.0000
  band No.  band energies     occupation
     99       1.6930      2.00000
    100       1.7150      2.00000
    101       3.5766      0.00000
    102       3.6724      0.00000
```

```
 k-point     3 :       0.0000    0.5000    0.0000
  band No.  band energies     occupation
     99       1.3467      2.00000
    100       1.4438      2.00000
    101       4.3704      0.00000
    102       4.4760      0.00000
 k-point     2 :       0.5000    0.0000    0.0000
  band No.  band energies     occupation
     99       1.3317      2.00000
    100       1.3418      2.00000
    101       3.8021      0.00000
    102       3.9275      0.00000
```

Here the gaps are 3.5766 − 1.8045 = 1.772 eV and 3.8021 − 1.4438 = 2.358 eV, so the hybrid's change is +0.586 eV. HSE06's gaps on the two meshes differ by |2.3526 − 2.3583| = 0.0057 eV.

Heavy atoms' orbitals make up part of the band edges, so r²SCAN was also run with spinors and spin–orbit coupling, self-consistently on a 2×2×1 mesh with the band edges' own points added. Without the coupling it gave edges that are already printed above. These are the edges with it, where each level holds one electron.

```
 k-point     3 :       0.0000    0.5000    0.0000
  band No.  band energies     occupation
    197       1.7058      1.00000
    198       1.7058      1.00000
    199       1.8079      1.00000
    200       1.8079      1.00000
    201       4.1145      0.00000
    202       4.1145      0.00000
    203       4.1886      0.00000
    204       4.1886      0.00000
 k-point     2 :       0.5000    0.0000    0.0000
  band No.  band energies     occupation
    197       1.7042      1.00000
    198       1.7042      1.00000
    199       1.7160      1.00000
    200       1.7160      1.00000
    201       3.5809      0.00000
    202       3.5809      0.00000
    203       3.6769      0.00000
    204       3.6769      0.00000
```

The gap goes from 3.5766 − 1.8045 = 1.772 eV to 3.5809 − 1.8079 = 1.773 eV, a change of +0.001 eV. Added to HSE06's gap, that gives 2.35 eV. The spectrum below leaves the coupling out.

#### Which transitions are allowed

A transition's oscillator strength along an axis is f = ΔE |r|² / (ħ²/2m), with r the dipole between its two states, read from VASP's file WAVEDER. It is added up over degenerate levels, for one spin. ħ²/2m is 3.810 eV Å². Here and below, physical constants are CODATA's. V1 is the highest filled band and C1 the lowest empty one. Here a transition counts as allowed if f reaches 0.05 along some axis, as forbidden if it stays under 0.001, and as weak in between. These are the lowest at the points of the further run, among those from at most the 11 highest filled bands to at most the 7 lowest empty ones, with r²SCAN+rVV10's own energies.

At (0.417, -0.1, 0.167):

| ΔE (eV) | From | To | r² along x, y, z (Å²) | f along x | f along y | f along z | Kind |
| --- | --- | --- | --- | --- | --- | --- | --- |
| 1.919 | V1 (Se p 93%) | C1 (Se p 54% and Sn s 20%) | 0.0026, 0.0028, 0.0387 | 0.0013 | 0.0014 | 0.0195 | weak |
| 1.977 | V2 (Se p 94%) | C1 (Se p 54% and Sn s 20%) | 0.2297, 0.0058, 0.0753 | 0.1192 | 0.0030 | 0.0391 | allowed |
| 2.017 | V1 (Se p 93%) | C2 (Se p 60% and Sn s 26%) | 0.0762, 0.0012, 0.0119 | 0.0403 | 0.0006 | 0.0063 | weak |
| 2.075 | V2 (Se p 94%) | C2 (Se p 60% and Sn s 26%) | 0.2331, 0.0497, 0.0063 | 0.1269 | 0.0271 | 0.0034 | allowed |
| 2.089 | V3 (Se p 94%) | C1 (Se p 54% and Sn s 20%) | 0.0364, 0.0158, 0.0141 | 0.0200 | 0.0087 | 0.0077 | weak |
| 2.119 | V4 (Se p 93%) | C1 (Se p 54% and Sn s 20%) | 0.0151, 0.0313, 0.0854 | 0.0084 | 0.0174 | 0.0475 | weak |
| 2.187 | V3 (Se p 94%) | C2 (Se p 60% and Sn s 26%) | 0.0008, 0.0665, 0.0111 | 0.0005 | 0.0381 | 0.0064 | weak |
| 2.216 | V4 (Se p 93%) | C2 (Se p 60% and Sn s 26%) | 0.0483, 0.0431, 0.0069 | 0.0281 | 0.0250 | 0.0040 | weak |
| 2.225 | V5 (Se p 93%) | C1 (Se p 54% and Sn s 20%) | 0.0122, 0.0979, 0.0000 | 0.0071 | 0.0572 | 0.0000 | allowed |
| 2.258 | V6 (Se p 93%) | C1 (Se p 54% and Sn s 20%) | 0.0002, 0.0070, 0.0121 | 0.0001 | 0.0041 | 0.0072 | weak |
| 2.322 | V5 (Se p 93%) | C2 (Se p 60% and Sn s 26%) | 0.1673, 0.0011, 0.0807 | 0.1020 | 0.0006 | 0.0492 | allowed |
| 2.355 | V6 (Se p 93%) | C2 (Se p 60% and Sn s 26%) | 0.0153, 0.0530, 0.0492 | 0.0095 | 0.0327 | 0.0304 | weak |

At (0, -0.5, 0):

| ΔE (eV) | From | To | r² along x, y, z (Å²) | f along x | f along y | f along z | Kind |
| --- | --- | --- | --- | --- | --- | --- | --- |
| 2.298 | V1 (Se p 94%) | C1 (Se p 58% and Sn s 21%) | 0.0000, 0.0000, 0.0000 | 0.0000 | 0.0000 | 0.0000 | forbidden |
| 2.379 | V1 (Se p 94%) | C2 (Se p 64% and Sn s 24%) | 0.4588, 0.1601, 0.0285 | 0.2865 | 0.1000 | 0.0178 | allowed |
| 2.407 | V2 (Se p 95%) | C1 (Se p 58% and Sn s 21%) | 0.0141, 0.0243, 0.0119 | 0.0089 | 0.0154 | 0.0075 | weak |
| 2.487 | V2 (Se p 95%) | C2 (Se p 64% and Sn s 24%) | 0.0000, 0.0000, 0.0000 | 0.0000 | 0.0000 | 0.0000 | forbidden |
| 2.506 | V3 (Se p 94%) | C1 (Se p 58% and Sn s 21%) | 0.0000, 0.0000, 0.0000 | 0.0000 | 0.0000 | 0.0000 | forbidden |
| 2.548 | V4 (Se p 93%) | C1 (Se p 58% and Sn s 21%) | 0.2264, 0.0008, 0.0545 | 0.1514 | 0.0005 | 0.0365 | allowed |
| 2.587 | V3 (Se p 94%) | C2 (Se p 64% and Sn s 24%) | 0.1011, 0.0190, 0.0652 | 0.0686 | 0.0129 | 0.0443 | allowed |
| 2.629 | V4 (Se p 93%) | C2 (Se p 64% and Sn s 24%) | 0.0000, 0.0000, 0.0000 | 0.0000 | 0.0000 | 0.0000 | forbidden |
| 2.695 | V5 (Se p 93%) | C1 (Se p 58% and Sn s 21%) | 0.9338, 0.0000, 0.0642 | 0.6604 | 0.0000 | 0.0454 | allowed |
| 2.702 | V6 (Se p 91%) | C1 (Se p 58% and Sn s 21%) | 0.0000, 0.0000, 0.0000 | 0.0000 | 0.0000 | 0.0000 | forbidden |
| 2.775 | V5 (Se p 93%) | C2 (Se p 64% and Sn s 24%) | 0.0000, 0.0000, 0.0000 | 0.0000 | 0.0000 | 0.0000 | forbidden |
| 2.782 | V6 (Se p 91%) | C2 (Se p 64% and Sn s 24%) | 0.0038, 0.0615, 0.0629 | 0.0028 | 0.0449 | 0.0459 | weak |

At (0.5, 0, 0):

| ΔE (eV) | From | To | r² along x, y, z (Å²) | f along x | f along y | f along z | Kind |
| --- | --- | --- | --- | --- | --- | --- | --- |
| 1.852 | V1 (Se p 93%) | C1 (Se p 53% and Sn s 20%) | 0.2743, 0.0008, 0.1269 | 0.1333 | 0.0004 | 0.0617 | allowed |
| 1.869 | V2 (Se p 95%) | C1 (Se p 53% and Sn s 20%) | 0.0000, 0.0000, 0.0000 | 0.0000 | 0.0000 | 0.0000 | forbidden |
| 1.956 | V1 (Se p 93%) | C2 (Se p 60% and Sn s 27%) | 0.0000, 0.0000, 0.0000 | 0.0000 | 0.0000 | 0.0000 | forbidden |
| 1.972 | V2 (Se p 95%) | C2 (Se p 60% and Sn s 27%) | 0.1947, 0.0650, 0.0004 | 0.1008 | 0.0337 | 0.0002 | allowed |
| 2.012 | V3 (Se p 92%) | C1 (Se p 53% and Sn s 20%) | 0.0000, 0.0000, 0.0000 | 0.0000 | 0.0000 | 0.0000 | forbidden |
| 2.088 | V4 (Se p 95%) | C1 (Se p 53% and Sn s 20%) | 0.0000, 0.0000, 0.0000 | 0.0000 | 0.0000 | 0.0000 | forbidden |
| 2.116 | V3 (Se p 92%) | C2 (Se p 60% and Sn s 27%) | 0.0716, 0.1022, 0.0187 | 0.0398 | 0.0567 | 0.0104 | allowed |
| 2.191 | V4 (Se p 95%) | C2 (Se p 60% and Sn s 27%) | 0.0099, 0.0523, 0.0355 | 0.0057 | 0.0301 | 0.0204 | weak |
| 2.192 | V5 (Se p 92%) | C1 (Se p 53% and Sn s 20%) | 0.0000, 0.0000, 0.0000 | 0.0000 | 0.0000 | 0.0000 | forbidden |
| 2.213 | V6 (Se p 95%) | C1 (Se p 53% and Sn s 20%) | 0.0171, 0.1785, 0.1158 | 0.0099 | 0.1037 | 0.0672 | allowed |
| 2.274 | V7 (Se p 91%) | C1 (Se p 53% and Sn s 20%) | 0.1804, 0.0001, 0.0261 | 0.1077 | 0.0001 | 0.0156 | allowed |
| 2.295 | V5 (Se p 92%) | C2 (Se p 60% and Sn s 27%) | 0.2688, 0.0900, 0.1363 | 0.1619 | 0.0542 | 0.0821 | allowed |

At Γ:

| ΔE (eV) | From | To | r² along x, y, z (Å²) | f along x | f along y | f along z | Kind |
| --- | --- | --- | --- | --- | --- | --- | --- |
| 2.008 | V1 (Se p 95%) | C1 (Se p 55%, Sn s 17% and Se s 14%) | 0.0000, 0.0000, 0.0000 | 0.0000 | 0.0000 | 0.0000 | forbidden |
| 2.030 | V2 (Se p 95%) | C1 (Se p 55%, Sn s 17% and Se s 14%) | 1.9180, 0.0205, 1.0403 | 1.0221 | 0.0109 | 0.5544 | allowed |
| 2.077 | V3 (Se p 95%) | C1 (Se p 55%, Sn s 17% and Se s 14%) | 0.0049, 0.0365, 0.3658 | 0.0027 | 0.0199 | 0.1994 | allowed |
| 2.102 | V4 (Se p 95%) | C1 (Se p 55%, Sn s 17% and Se s 14%) | 1.2075, 1.0669, 0.0058 | 0.6662 | 0.5887 | 0.0032 | allowed |
| 2.144 | V1 (Se p 95%) | C2 (Se p 61% and Sn s 24%) | 0.4816, 0.0333, 0.2724 | 0.2711 | 0.0187 | 0.1533 | allowed |
| 2.167 | V2 (Se p 95%) | C2 (Se p 61% and Sn s 24%) | 0.0000, 0.0000, 0.0000 | 0.0000 | 0.0000 | 0.0000 | forbidden |
| 2.213 | V3 (Se p 95%) | C2 (Se p 61% and Sn s 24%) | 0.0000, 0.0000, 0.0000 | 0.0000 | 0.0000 | 0.0000 | forbidden |
| 2.238 | V4 (Se p 95%) | C2 (Se p 61% and Sn s 24%) | 0.0000, 0.0000, 0.0000 | 0.0000 | 0.0000 | 0.0000 | forbidden |
| 2.253 | V5 (Se p 93%) | C1 (Se p 55%, Sn s 17% and Se s 14%) | 0.0000, 0.0000, 0.0000 | 0.0000 | 0.0000 | 0.0000 | forbidden |
| 2.339 | V6 (Se p 93%) | C1 (Se p 55%, Sn s 17% and Se s 14%) | 0.5053, 0.0123, 0.0010 | 0.3102 | 0.0075 | 0.0006 | allowed |
| 2.390 | V5 (Se p 93%) | C2 (Se p 61% and Sn s 24%) | 0.0863, 0.0047, 0.0509 | 0.0541 | 0.0030 | 0.0319 | allowed |
| 2.413 | V7 (Se p 94%) | C1 (Se p 55%, Sn s 17% and Se s 14%) | 0.0000, 0.0000, 0.0000 | 0.0000 | 0.0000 | 0.0000 | forbidden |

The lowest transition, at (0.5, 0, 0), goes from Se p 93% to Se p 53% and Sn s 20%. It is allowed, with f = 0.133 along x.

#### The spectrum

These are rows of VASP's imaginary part, every 0.1 eV and then every 0.5, on the 6×5×3 mesh, from just under the gap, before any shift.

```
  frequency dependent IMAGINARY DIELECTRIC FUNCTION (independent particle, no local field effects) density-density
     E(ev)      X         Y         Z
    1.600000    0.000001    0.000000    0.000001
    1.700000    0.000235    0.000034    0.000203
    1.800000    0.015249    0.002421    0.007899
    1.900000    0.237688    0.044393    0.062676
    2.000000    1.015178    0.263646    0.228637
    2.100000    2.162365    0.772886    0.690623
    2.200000    3.074297    1.204399    1.088890
    2.300000    2.833486    1.396038    1.273474
    2.400000    2.514479    1.541495    1.573370
    2.500000    2.635742    1.615279    1.867447
    2.600000    2.735181    1.870735    1.948024
    2.700000    2.555577    1.944666    2.317239
    2.800000    2.344322    2.031175    2.569456
    2.900000    2.381557    2.064463    2.497846
    3.000000    2.794145    2.238008    2.476170
    3.100000    3.700364    3.147962    3.046250
    3.200000    3.866152    3.819455    3.568667
    3.300000    4.239900    4.291269    4.337124
    3.400000    4.326544    4.506403    4.970937
    3.500000    4.139211    4.696205    5.326395
    3.600000    4.952480    4.835216    5.565126
    3.700000    5.870936    5.119570    5.821926
    3.800000    6.132484    5.173525    6.161132
    3.900000    5.863662    5.011591    6.412052
    4.000000    6.013256    5.790086    6.735224
    4.100000    6.672198    6.254465    7.211898
    4.200000    7.524572    6.260889    7.406274
    4.300000    8.073700    6.480655    7.594746
    4.400000    8.864246    6.694421    7.875342
    4.500000    9.251476    6.477985    7.695705
    4.600000    9.351229    6.669531    7.455924
    4.700000    8.933306    6.830979    7.243995
    4.800000    8.383027    7.109139    7.464184
    4.900000    8.105706    7.574026    7.956965
    5.000000    8.253381    7.903026    8.465127
    5.100000    8.400216    8.192167    8.298757
    5.200000    8.716207    8.145102    8.738636
    5.300000    8.979944    8.476156    9.652936
    5.400000    8.889917    8.502087    9.629039
    5.500000    8.918153    8.172079    9.347743
    5.600000    8.928121    8.040470    8.810152
    5.700000    8.748399    7.725223    8.496190
    5.800000    8.900867    7.813049    8.469764
    5.900000    9.412990    7.845473    8.049907
    6.000000    9.399202    8.067938    7.846371
    6.100000    9.151569    8.694446    8.106874
    6.200000    8.754095    8.985734    8.271200
    6.300000    8.874600    8.806839    7.976672
    6.400000    9.147181    8.480309    7.295475
    6.500000    8.618575    8.206806    6.886667
    6.600000    7.972825    8.003048    7.128042
    6.700000    7.828373    7.448270    6.994622
    6.800000    8.065842    7.464393    6.498528
    6.900000    7.603328    7.297291    6.402770
    7.000000    7.011604    7.186036    6.477579
    7.100000    6.931669    7.356364    6.464962
    7.200000    6.710987    7.214888    6.158696
    7.300000    6.548444    7.293499    6.164266
    7.400000    6.326942    7.341577    6.221587
    7.500000    5.895919    7.335752    5.828791
    7.600000    5.756057    7.097312    5.442843
    7.700000    5.820586    7.093496    5.119635
    7.800000    5.970628    7.145957    5.139899
    7.900000    5.681432    6.652692    4.972414
    8.000000    5.425862    6.234140    4.720636
    8.100000    5.203465    6.022559    4.696073
    8.200000    5.038251    5.572795    4.714257
    8.300000    5.036733    5.339929    4.583070
    8.400000    4.844867    5.384819    4.356606
    8.500000    4.662551    5.257079    4.069406
    8.600000    4.620752    4.986174    3.924372
    8.700000    4.672189    4.685826    3.875318
    8.800000    4.660489    4.460103    3.757261
    8.900000    4.461354    4.290346    3.651498
    9.000000    4.305063    4.065013    3.498576
    9.100000    4.126958    3.769978    3.462062
    9.200000    3.877393    3.648436    3.495718
    9.300000    3.700211    3.467267    3.488544
    9.400000    3.404522    3.332568    3.553502
    9.500000    3.185633    3.140828    3.621942
    9.600000    3.041857    3.102867    3.422748
    9.700000    2.867562    3.035154    3.268364
    9.800000    2.781988    2.877166    3.174866
    9.900000    2.675679    2.767692    3.093476
   10.000000    2.510658    2.715881    2.877191
   10.100000    2.425778    2.620623    2.784586
   10.200000    2.349700    2.506500    2.836278
   10.300000    2.332257    2.383946    2.868655
   10.400000    2.289533    2.269930    2.871652
   10.500000    2.150510    2.172032    2.786525
   10.600000    2.087414    2.120609    2.647831
   10.700000    2.016879    2.021335    2.529634
   10.800000    1.933925    1.904643    2.460062
   10.900000    1.850973    1.861707    2.424435
   11.000000    1.767720    1.863641    2.322642
   11.100000    1.697060    1.831489    2.166347
   11.200000    1.658798    1.763435    2.063506
   11.300000    1.616505    1.644620    2.007590
   11.400000    1.518158    1.580359    1.997956
   11.500000    1.506451    1.550281    1.914715
   11.600000    1.476587    1.489466    1.792134
   11.700000    1.433501    1.425459    1.690022
   11.800000    1.373558    1.381887    1.688881
   12.000000    1.272523    1.293879    1.557148
   12.500000    1.091940    1.120900    1.291341
   13.000000    0.893757    0.933787    1.078216
   13.500000    0.800232    0.818784    0.901365
   14.000000    0.702559    0.722459    0.798317
   14.500000    0.656947    0.690668    0.743210
   15.000000    0.634018    0.624720    0.675869
   15.500000    0.570819    0.572443    0.604475
   16.000000    0.552477    0.543804    0.541440
   16.500000    0.493805    0.522891    0.511569
   17.000000    0.451534    0.480382    0.456181
   17.500000    0.398731    0.443578    0.419688
   18.000000    0.372516    0.404606    0.366981
   18.500000    0.343263    0.358564    0.356346
   19.000000    0.314848    0.331513    0.329891
   19.500000    0.292462    0.314448    0.301951
   20.000000    0.272147    0.288907    0.275899
   20.500000    0.245127    0.260455    0.258738
   21.000000    0.230589    0.243055    0.252157
   21.500000    0.216933    0.225966    0.237458
   22.000000    0.204227    0.216069    0.217816
   22.500000    0.190060    0.204153    0.211016
   23.000000    0.178852    0.189046    0.196737
   23.500000    0.164981    0.182738    0.182176
```

Every transition under 30 eV was moved up by the 0.595 eV that brings the gap to HSE06's, with its dipole kept, and ε₁ was found again. That takes the mean static permittivity from 6.80 to 6.19, with principal values from 5.66 to 6.69.

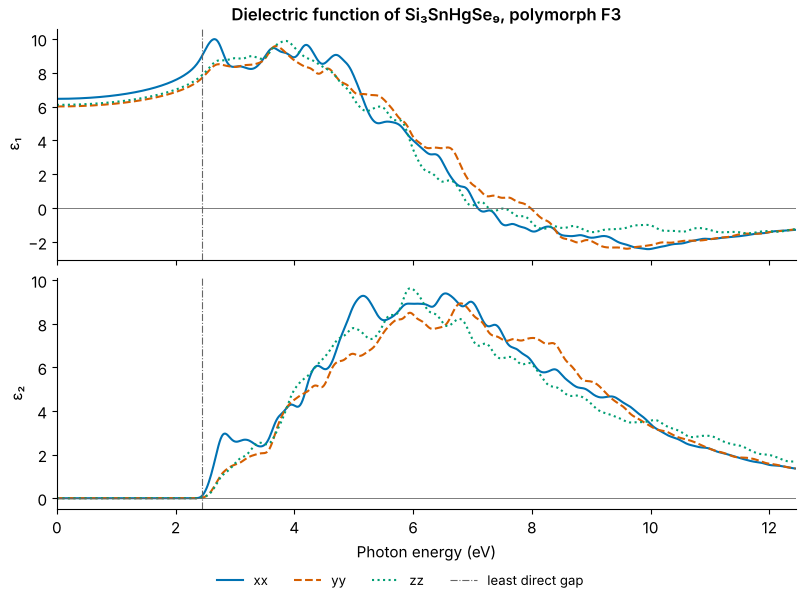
The real (top) and imaginary (bottom) diagonal parts of the dielectric tensor from independent transitions in r²SCAN+rVV10, moved up by 0.59 eV to HSE06's gap, smoothed by 0.05 eV.

The table gives the tensor that results, in the axes above, each value as a mean over 0.02 eV. The complex index is n + ik = √ε, the absorption coefficient is α = 4πk/λ, and the reflectance face on is |(√ε − 1)/(√ε + 1)|². In the table n, k and α are those of the mean of the tensor's diagonal, and R is the mean over its three principal polarisations.

| Energy (eV) | ε₁ xx | ε₁ yy | ε₁ zz | ε₁ xy | ε₁ xz | ε₁ yz | ε₂ xx | ε₂ yy | ε₂ zz | ε₂ xy | ε₂ xz | ε₂ yz | n | k | α (1/µm) | R (%) |
| --- | --- | --- | --- | --- | --- | --- | --- | --- | --- | --- | --- | --- | --- | --- | --- | --- |
| 0.0 | 6.46 | 6.01 | 6.10 | -0.03 | -0.29 | 0.35 | 0.00 | 0.00 | 0.00 | 0.00 | 0.00 | 0.00 | 2.488 | 0.000 | 0.00 | 18.2 |
| 0.5 | 6.51 | 6.05 | 6.15 | -0.02 | -0.29 | 0.36 | 0.00 | 0.00 | 0.00 | 0.00 | 0.00 | 0.00 | 2.497 | 0.000 | 0.00 | 18.3 |
| 1.0 | 6.67 | 6.18 | 6.29 | -0.02 | -0.29 | 0.37 | 0.00 | 0.00 | 0.00 | 0.00 | 0.00 | 0.00 | 2.526 | 0.000 | 0.00 | 18.7 |
| 1.5 | 6.99 | 6.43 | 6.54 | 0.00 | -0.29 | 0.41 | 0.00 | 0.00 | 0.00 | 0.00 | 0.00 | 0.00 | 2.579 | 0.000 | 0.00 | 19.4 |
| 1.6 | 7.07 | 6.49 | 6.62 | 0.00 | -0.28 | 0.42 | 0.00 | 0.00 | 0.00 | 0.00 | 0.00 | 0.00 | 2.594 | 0.000 | 0.00 | 19.6 |
| 1.7 | 7.17 | 6.57 | 6.70 | 0.01 | -0.28 | 0.43 | 0.00 | 0.00 | 0.00 | 0.00 | 0.00 | 0.00 | 2.610 | 0.000 | 0.00 | 19.9 |
| 1.8 | 7.29 | 6.65 | 6.79 | 0.02 | -0.27 | 0.45 | 0.00 | 0.00 | 0.00 | 0.00 | 0.00 | 0.00 | 2.629 | 0.000 | 0.00 | 20.1 |
| 1.9 | 7.42 | 6.75 | 6.89 | 0.03 | -0.26 | 0.46 | 0.00 | 0.00 | 0.00 | 0.00 | 0.00 | 0.00 | 2.649 | 0.000 | 0.00 | 20.4 |
| 2.0 | 7.57 | 6.86 | 7.00 | 0.05 | -0.25 | 0.48 | 0.00 | 0.00 | 0.00 | 0.00 | 0.00 | 0.00 | 2.673 | 0.000 | 0.00 | 20.7 |
| 2.1 | 7.75 | 6.98 | 7.13 | 0.07 | -0.23 | 0.50 | 0.00 | 0.00 | 0.00 | 0.00 | 0.00 | 0.00 | 2.700 | 0.000 | 0.00 | 21.1 |
| 2.2 | 7.97 | 7.13 | 7.29 | 0.10 | -0.20 | 0.52 | 0.00 | 0.00 | 0.00 | 0.00 | 0.00 | 0.00 | 2.732 | 0.000 | 0.00 | 21.5 |
| 2.3 | 8.26 | 7.31 | 7.47 | 0.14 | -0.16 | 0.55 | 0.00 | 0.00 | 0.00 | 0.00 | 0.00 | 0.00 | 2.772 | 0.000 | 0.00 | 22.0 |
| 2.4 | 8.69 | 7.54 | 7.71 | 0.22 | -0.07 | 0.59 | 0.00 | 0.00 | 0.00 | 0.00 | 0.00 | 0.00 | 2.825 | 0.000 | 0.00 | 22.7 |
| 2.5 | 9.37 | 7.88 | 8.03 | 0.38 | 0.05 | 0.65 | 0.27 | 0.05 | 0.07 | 0.06 | 0.08 | 0.00 | 2.903 | 0.022 | 0.56 | 23.7 |
| 2.6 | 9.94 | 8.29 | 8.43 | 0.52 | 0.22 | 0.75 | 1.06 | 0.29 | 0.24 | 0.32 | 0.22 | 0.03 | 2.983 | 0.089 | 2.33 | 24.7 |
| 2.7 | 10.04 | 8.54 | 8.76 | 0.48 | 0.38 | 0.85 | 2.20 | 0.79 | 0.71 | 0.70 | 0.70 | 0.17 | 3.026 | 0.204 | 5.58 | 25.5 |
| 2.8 | 9.13 | 8.45 | 8.70 | 0.09 | -0.09 | 0.78 | 3.08 | 1.21 | 1.11 | 1.05 | 1.21 | 0.33 | 2.975 | 0.302 | 8.57 | 25.4 |
| 2.9 | 8.38 | 8.38 | 8.78 | -0.44 | -0.59 | 0.73 | 2.83 | 1.41 | 1.28 | 0.97 | 1.17 | 0.34 | 2.935 | 0.313 | 9.21 | 25.0 |
| 3.0 | 8.35 | 8.32 | 8.89 | -0.68 | -0.92 | 0.69 | 2.55 | 1.55 | 1.60 | 0.57 | 1.02 | 0.41 | 2.936 | 0.324 | 9.84 | 24.9 |
| 3.1 | 8.40 | 8.42 | 8.81 | -0.52 | -1.09 | 0.63 | 2.66 | 1.63 | 1.88 | 0.33 | 0.81 | 0.40 | 2.943 | 0.349 | 10.97 | 25.0 |
| 3.2 | 8.26 | 8.46 | 8.92 | -0.47 | -1.15 | 0.67 | 2.70 | 1.85 | 1.96 | 0.38 | 0.66 | 0.41 | 2.947 | 0.368 | 11.95 | 25.1 |
| 3.3 | 8.20 | 8.47 | 9.01 | -0.51 | -1.20 | 0.66 | 2.55 | 1.97 | 2.35 | 0.40 | 0.64 | 0.53 | 2.951 | 0.388 | 12.98 | 25.2 |
| 3.4 | 8.45 | 8.57 | 8.85 | -0.61 | -1.38 | 0.47 | 2.36 | 2.05 | 2.58 | 0.45 | 0.65 | 0.58 | 2.963 | 0.393 | 13.55 | 25.4 |
| 3.5 | 8.91 | 8.74 | 8.81 | -0.83 | -1.65 | 0.38 | 2.40 | 2.05 | 2.48 | 0.39 | 0.49 | 0.36 | 2.995 | 0.385 | 13.67 | 25.6 |
| 3.6 | 9.48 | 9.39 | 9.30 | -0.99 | -1.74 | 0.53 | 2.86 | 2.27 | 2.49 | 0.13 | 0.22 | 0.33 | 3.092 | 0.411 | 15.01 | 26.8 |
| 3.7 | 9.42 | 9.64 | 9.68 | -0.81 | -1.81 | 0.50 | 3.67 | 3.19 | 3.06 | -0.12 | 0.08 | 0.27 | 3.140 | 0.527 | 19.75 | 27.8 |
| 3.8 | 9.19 | 9.37 | 9.86 | -0.81 | -1.90 | 0.77 | 3.88 | 3.85 | 3.60 | 0.03 | -0.18 | 0.21 | 3.136 | 0.602 | 23.20 | 28.0 |
| 3.9 | 9.14 | 9.04 | 9.89 | -0.92 | -1.83 | 0.79 | 4.29 | 4.29 | 4.39 | -0.24 | -0.47 | 0.46 | 3.136 | 0.689 | 27.25 | 28.4 |
| 4.0 | 8.80 | 8.72 | 9.50 | -0.76 | -1.62 | 0.78 | 4.27 | 4.52 | 5.01 | -0.22 | -0.52 | 0.31 | 3.092 | 0.744 | 30.15 | 28.3 |
| 4.1 | 9.29 | 8.51 | 9.14 | -0.96 | -1.73 | 1.11 | 4.14 | 4.73 | 5.34 | -0.27 | -0.42 | 0.39 | 3.093 | 0.766 | 31.82 | 28.4 |
| 4.2 | 9.78 | 8.32 | 8.86 | -0.96 | -1.99 | 1.24 | 5.03 | 4.83 | 5.55 | -0.53 | -0.58 | 0.74 | 3.110 | 0.826 | 35.15 | 28.9 |
| 4.3 | 9.32 | 8.26 | 8.77 | -0.89 | -2.09 | 1.20 | 5.90 | 5.13 | 5.82 | -0.76 | -1.04 | 1.06 | 3.099 | 0.906 | 39.50 | 29.2 |
| 4.4 | 8.66 | 7.83 | 8.52 | -0.55 | -1.78 | 1.00 | 6.15 | 5.16 | 6.18 | -0.88 | -1.32 | 1.28 | 3.043 | 0.958 | 42.74 | 29.0 |
| 4.5 | 8.47 | 8.18 | 8.32 | -0.50 | -1.80 | 0.93 | 5.87 | 5.06 | 6.43 | -0.60 | -1.22 | 1.38 | 3.038 | 0.952 | 43.43 | 29.0 |
| 4.6 | 8.85 | 8.28 | 8.13 | -0.86 | -2.08 | 0.78 | 6.02 | 5.81 | 6.77 | -0.72 | -1.58 | 1.63 | 3.072 | 1.009 | 47.04 | 29.6 |
| 4.7 | 9.14 | 7.78 | 7.81 | -0.77 | -1.97 | 0.52 | 6.70 | 6.26 | 7.23 | -1.27 | -2.28 | 1.71 | 3.073 | 1.095 | 52.17 | 30.2 |
| 4.8 | 8.83 | 7.39 | 7.28 | -0.33 | -1.35 | 0.47 | 7.55 | 6.28 | 7.40 | -1.39 | -2.77 | 1.71 | 3.032 | 1.167 | 56.75 | 30.5 |
| 4.9 | 8.53 | 7.31 | 7.08 | -0.23 | -0.74 | 0.38 | 8.14 | 6.50 | 7.60 | -1.44 | -2.89 | 2.08 | 3.024 | 1.226 | 60.88 | 31.0 |
| 5.0 | 7.84 | 6.83 | 6.44 | 0.17 | 0.04 | -0.28 | 8.90 | 6.68 | 7.87 | -1.62 | -2.81 | 2.30 | 2.962 | 1.319 | 66.86 | 31.8 |
| 5.1 | 6.99 | 6.72 | 5.98 | 0.44 | 0.41 | -0.66 | 9.25 | 6.47 | 7.70 | -1.58 | -2.19 | 1.95 | 2.895 | 1.348 | 69.67 | 31.8 |
| 5.2 | 6.01 | 6.75 | 5.68 | 1.09 | 0.47 | -0.94 | 9.30 | 6.67 | 7.44 | -1.57 | -1.79 | 1.82 | 2.835 | 1.376 | 72.53 | 32.0 |
| 5.3 | 5.26 | 6.67 | 5.84 | 1.46 | 0.24 | -1.16 | 8.91 | 6.82 | 7.25 | -0.77 | -1.39 | 1.40 | 2.794 | 1.371 | 73.67 | 31.9 |
| 5.4 | 4.97 | 6.69 | 6.00 | 1.14 | 0.03 | -1.07 | 8.37 | 7.13 | 7.48 | -0.28 | -1.43 | 1.12 | 2.788 | 1.374 | 75.19 | 31.7 |
| 5.5 | 5.09 | 6.47 | 6.01 | 0.84 | -0.24 | -1.05 | 8.12 | 7.61 | 7.98 | -0.18 | -1.48 | 1.01 | 2.801 | 1.411 | 78.63 | 32.0 |
| 5.6 | 5.12 | 6.07 | 5.46 | 0.74 | -0.18 | -1.04 | 8.25 | 7.92 | 8.48 | -0.23 | -1.93 | 0.87 | 2.781 | 1.477 | 83.82 | 32.5 |
| 5.7 | 5.06 | 5.64 | 5.13 | 0.67 | 0.14 | -1.03 | 8.40 | 8.20 | 8.33 | -0.22 | -2.08 | 0.78 | 2.750 | 1.512 | 87.32 | 32.7 |
| 5.8 | 4.88 | 5.17 | 5.29 | 0.74 | 0.48 | -1.04 | 8.74 | 8.15 | 8.78 | -0.35 | -2.04 | 0.59 | 2.746 | 1.558 | 91.60 | 33.3 |
| 5.9 | 4.36 | 4.98 | 4.53 | 0.96 | 0.63 | -0.78 | 8.97 | 8.49 | 9.65 | -0.20 | -1.82 | 0.51 | 2.718 | 1.663 | 99.44 | 34.5 |
| 6.0 | 4.02 | 4.13 | 3.43 | 0.92 | 0.56 | -0.78 | 8.90 | 8.46 | 9.60 | -0.01 | -1.79 | 0.73 | 2.611 | 1.721 | 104.66 | 34.7 |
| 6.1 | 3.67 | 3.92 | 2.71 | 0.94 | 0.73 | -1.00 | 8.93 | 8.17 | 9.34 | 0.07 | -1.98 | 0.79 | 2.539 | 1.735 | 107.28 | 34.6 |
| 6.2 | 3.39 | 3.56 | 2.18 | 1.00 | 1.09 | -1.24 | 8.93 | 8.03 | 8.80 | 0.29 | -1.92 | 0.54 | 2.465 | 1.742 | 109.46 | 34.6 |
| 6.3 | 3.12 | 3.56 | 2.14 | 0.78 | 1.24 | -1.11 | 8.73 | 7.73 | 8.48 | 0.56 | -1.70 | 0.23 | 2.424 | 1.715 | 109.49 | 34.1 |
| 6.4 | 3.26 | 3.59 | 1.80 | 0.59 | 1.45 | -0.94 | 8.93 | 7.81 | 8.46 | 0.48 | -1.63 | 0.19 | 2.426 | 1.732 | 112.35 | 34.4 |
| 6.5 | 2.72 | 3.52 | 1.50 | 0.65 | 1.59 | -0.88 | 9.43 | 7.84 | 8.01 | 0.50 | -1.31 | 0.23 | 2.387 | 1.765 | 116.28 | 34.9 |
| 6.6 | 2.02 | 3.64 | 1.69 | 0.64 | 1.61 | -0.92 | 9.37 | 8.10 | 7.85 | 0.65 | -1.24 | 0.17 | 2.370 | 1.780 | 119.07 | 35.1 |
| 6.7 | 1.54 | 3.34 | 1.55 | 0.54 | 1.87 | -0.84 | 9.15 | 8.73 | 8.14 | 0.92 | -1.02 | 0.08 | 2.353 | 1.843 | 125.12 | 36.2 |
| 6.8 | 1.24 | 2.53 | 1.00 | 0.10 | 1.87 | -0.66 | 8.78 | 9.00 | 8.28 | 1.06 | -0.59 | 0.04 | 2.283 | 1.903 | 131.16 | 37.1 |
| 6.9 | 1.28 | 1.81 | 0.30 | -0.09 | 1.71 | -0.52 | 8.88 | 8.80 | 7.93 | 0.81 | -0.32 | 0.33 | 2.207 | 1.934 | 135.27 | 37.5 |
| 7.0 | 0.55 | 1.36 | 0.11 | -0.19 | 1.48 | -0.80 | 9.09 | 8.42 | 7.26 | 0.89 | -0.08 | 0.60 | 2.116 | 1.951 | 138.40 | 37.7 |
| 7.1 | -0.09 | 1.19 | 0.36 | -0.51 | 1.15 | -1.20 | 8.59 | 8.20 | 6.92 | 0.71 | -0.14 | 0.49 | 2.050 | 1.928 | 138.72 | 37.4 |
| 7.2 | -0.25 | 0.73 | 0.35 | -0.56 | 1.17 | -1.34 | 7.98 | 7.99 | 7.15 | 0.40 | -0.30 | 0.20 | 1.998 | 1.928 | 140.69 | 37.6 |
| 7.3 | -0.06 | 0.71 | -0.17 | -0.46 | 1.20 | -1.39 | 7.86 | 7.46 | 6.96 | 0.25 | -0.27 | -0.04 | 1.948 | 1.906 | 141.00 | 37.5 |
| 7.4 | -0.45 | 0.74 | -0.16 | -0.37 | 1.22 | -1.36 | 8.02 | 7.46 | 6.46 | 0.15 | -0.30 | -0.29 | 1.918 | 1.907 | 143.02 | 37.5 |
| 7.5 | -1.00 | 0.58 | 0.01 | -0.31 | 1.37 | -1.24 | 7.58 | 7.27 | 6.40 | 0.24 | -0.27 | -0.51 | 1.864 | 1.901 | 144.47 | 37.6 |
| 7.6 | -1.00 | 0.67 | -0.08 | -0.43 | 1.49 | -1.09 | 6.99 | 7.19 | 6.49 | 0.19 | -0.07 | -0.62 | 1.838 | 1.875 | 144.41 | 37.5 |
| 7.7 | -0.90 | 0.49 | -0.38 | -0.38 | 1.48 | -0.98 | 6.92 | 7.35 | 6.46 | 0.08 | 0.20 | -0.70 | 1.824 | 1.894 | 147.85 | 38.0 |
| 7.8 | -1.11 | 0.32 | -0.51 | -0.34 | 1.30 | -0.89 | 6.72 | 7.19 | 6.13 | 0.15 | 0.37 | -0.78 | 1.769 | 1.888 | 149.26 | 38.1 |
| 7.9 | -1.15 | 0.24 | -0.44 | -0.51 | 1.17 | -0.79 | 6.55 | 7.31 | 6.18 | 0.22 | 0.49 | -0.93 | 1.767 | 1.890 | 151.34 | 38.1 |
| 8.0 | -1.41 | -0.05 | -0.87 | -0.74 | 0.95 | -0.54 | 6.30 | 7.36 | 6.21 | 0.00 | 0.54 | -1.05 | 1.716 | 1.930 | 156.45 | 39.1 |
| 8.1 | -1.33 | -0.41 | -1.16 | -0.69 | 0.82 | -0.30 | 5.87 | 7.33 | 5.81 | -0.38 | 0.50 | -0.98 | 1.649 | 1.921 | 157.69 | 39.3 |
| 8.2 | -1.12 | -0.69 | -1.25 | -0.42 | 0.70 | -0.15 | 5.75 | 7.10 | 5.43 | -0.51 | 0.42 | -0.91 | 1.606 | 1.897 | 157.68 | 38.8 |
| 8.3 | -1.05 | -0.79 | -1.09 | -0.21 | 0.76 | -0.05 | 5.83 | 7.10 | 5.11 | -0.51 | 0.30 | -0.75 | 1.599 | 1.880 | 158.18 | 38.2 |
| 8.4 | -1.30 | -1.32 | -1.05 | -0.09 | 0.81 | -0.10 | 5.97 | 7.13 | 5.13 | -0.40 | 0.42 | -0.75 | 1.577 | 1.927 | 164.02 | 39.3 |
| 8.5 | -1.62 | -1.78 | -1.19 | -0.09 | 0.73 | 0.09 | 5.66 | 6.62 | 4.95 | -0.31 | 0.46 | -0.81 | 1.486 | 1.933 | 166.55 | 40.2 |
| 8.6 | -1.63 | -1.81 | -1.14 | -0.15 | 0.72 | 0.26 | 5.41 | 6.22 | 4.71 | -0.33 | 0.49 | -0.64 | 1.437 | 1.895 | 165.21 | 39.8 |
| 8.7 | -1.66 | -1.96 | -1.01 | -0.13 | 0.67 | 0.29 | 5.18 | 6.00 | 4.69 | -0.40 | 0.56 | -0.48 | 1.409 | 1.878 | 165.60 | 39.8 |
| 8.8 | -1.57 | -2.05 | -1.15 | -0.09 | 0.61 | 0.27 | 5.05 | 5.56 | 4.72 | -0.50 | 0.64 | -0.35 | 1.371 | 1.863 | 166.17 | 40.0 |
| 8.9 | -1.65 | -1.85 | -1.31 | 0.11 | 0.47 | 0.22 | 5.05 | 5.36 | 4.57 | -0.56 | 0.74 | -0.27 | 1.349 | 1.850 | 166.92 | 40.0 |
| 9.0 | -1.77 | -1.92 | -1.43 | 0.26 | 0.26 | 0.18 | 4.83 | 5.37 | 4.34 | -0.48 | 0.71 | -0.27 | 1.310 | 1.850 | 168.73 | 40.3 |
| 9.1 | -1.70 | -2.12 | -1.39 | 0.33 | 0.11 | 0.23 | 4.65 | 5.24 | 4.07 | -0.34 | 0.60 | -0.23 | 1.271 | 1.831 | 168.89 | 40.2 |
| 9.2 | -1.63 | -2.29 | -1.27 | 0.34 | 0.06 | 0.22 | 4.61 | 4.96 | 3.92 | -0.27 | 0.42 | -0.12 | 1.243 | 1.809 | 168.71 | 39.9 |
| 9.3 | -1.68 | -2.33 | -1.25 | 0.38 | 0.10 | 0.13 | 4.68 | 4.68 | 3.87 | -0.16 | 0.33 | -0.07 | 1.223 | 1.802 | 169.86 | 40.1 |
| 9.4 | -1.90 | -2.32 | -1.24 | 0.31 | 0.09 | 0.07 | 4.66 | 4.45 | 3.75 | -0.09 | 0.28 | -0.06 | 1.191 | 1.799 | 171.38 | 40.5 |
| 9.5 | -2.08 | -2.32 | -1.22 | 0.31 | 0.16 | 0.05 | 4.45 | 4.29 | 3.65 | -0.08 | 0.20 | -0.11 | 1.153 | 1.790 | 172.31 | 40.9 |
| 9.6 | -2.15 | -2.42 | -1.16 | 0.32 | 0.20 | 0.08 | 4.30 | 4.05 | 3.49 | -0.01 | 0.23 | -0.11 | 1.112 | 1.774 | 172.61 | 41.3 |
| 9.7 | -2.30 | -2.31 | -1.02 | 0.26 | 0.17 | 0.07 | 4.12 | 3.76 | 3.47 | 0.05 | 0.21 | -0.06 | 1.083 | 1.746 | 171.70 | 41.2 |
| 9.8 | -2.34 | -2.28 | -1.00 | 0.22 | 0.20 | 0.04 | 3.87 | 3.64 | 3.49 | 0.07 | 0.17 | -0.06 | 1.060 | 1.731 | 171.94 | 41.3 |
| 9.9 | -2.40 | -2.23 | -0.98 | 0.20 | 0.22 | 0.03 | 3.69 | 3.45 | 3.49 | 0.04 | 0.16 | -0.05 | 1.033 | 1.714 | 172.00 | 41.6 |
| 10.0 | -2.43 | -2.19 | -0.99 | 0.23 | 0.25 | 0.01 | 3.39 | 3.31 | 3.55 | 0.10 | 0.13 | -0.03 | 1.007 | 1.697 | 172.03 | 42.0 |
| 10.1 | -2.32 | -2.09 | -1.18 | 0.15 | 0.35 | -0.03 | 3.18 | 3.14 | 3.61 | 0.15 | 0.13 | -0.05 | 0.984 | 1.682 | 172.20 | 42.3 |
| 10.2 | -2.27 | -2.00 | -1.34 | 0.10 | 0.41 | -0.01 | 3.03 | 3.11 | 3.42 | 0.16 | 0.24 | -0.10 | 0.956 | 1.667 | 172.38 | 42.6 |
| 10.3 | -2.19 | -2.05 | -1.34 | 0.02 | 0.37 | 0.00 | 2.86 | 3.03 | 3.26 | 0.14 | 0.34 | -0.06 | 0.926 | 1.647 | 171.94 | 42.9 |
| 10.4 | -2.10 | -2.02 | -1.33 | -0.01 | 0.28 | -0.03 | 2.78 | 2.87 | 3.17 | 0.08 | 0.40 | -0.09 | 0.905 | 1.624 | 171.19 | 42.9 |
| 10.5 | -2.10 | -1.94 | -1.39 | -0.01 | 0.20 | 0.02 | 2.67 | 2.76 | 3.08 | 0.06 | 0.36 | -0.14 | 0.882 | 1.609 | 171.18 | 43.0 |
| 10.6 | -2.03 | -1.92 | -1.38 | -0.04 | 0.21 | 0.10 | 2.50 | 2.71 | 2.87 | 0.02 | 0.34 | -0.08 | 0.851 | 1.581 | 169.89 | 43.0 |
| 10.7 | -1.92 | -1.91 | -1.22 | -0.02 | 0.21 | 0.06 | 2.43 | 2.62 | 2.79 | -0.05 | 0.36 | 0.01 | 0.843 | 1.548 | 167.91 | 42.3 |
| 10.8 | -1.86 | -1.92 | -1.15 | 0.04 | 0.19 | 0.00 | 2.35 | 2.50 | 2.84 | -0.07 | 0.39 | 0.00 | 0.836 | 1.532 | 167.66 | 42.2 |
| 10.9 | -1.79 | -1.89 | -1.20 | 0.09 | 0.13 | -0.02 | 2.33 | 2.38 | 2.87 | -0.07 | 0.42 | -0.01 | 0.830 | 1.521 | 168.04 | 42.1 |
| 11.0 | -1.83 | -1.84 | -1.27 | 0.13 | 0.08 | -0.03 | 2.28 | 2.26 | 2.87 | -0.02 | 0.38 | -0.05 | 0.814 | 1.519 | 169.36 | 42.6 |
| 11.1 | -1.80 | -1.77 | -1.40 | 0.12 | 0.08 | 0.01 | 2.15 | 2.17 | 2.78 | 0.03 | 0.36 | -0.05 | 0.784 | 1.508 | 169.62 | 43.3 |
| 11.2 | -1.74 | -1.72 | -1.43 | 0.10 | 0.05 | 0.01 | 2.09 | 2.11 | 2.63 | 0.04 | 0.38 | -0.01 | 0.764 | 1.488 | 168.96 | 43.3 |
| 11.3 | -1.73 | -1.71 | -1.41 | 0.08 | 0.00 | -0.03 | 2.01 | 2.01 | 2.53 | 0.06 | 0.36 | -0.02 | 0.742 | 1.471 | 168.52 | 43.5 |
| 11.4 | -1.69 | -1.63 | -1.40 | 0.05 | -0.03 | -0.02 | 1.93 | 1.90 | 2.46 | 0.06 | 0.34 | -0.03 | 0.724 | 1.448 | 167.27 | 43.5 |
| 11.5 | -1.65 | -1.53 | -1.41 | 0.03 | -0.06 | -0.03 | 1.85 | 1.87 | 2.42 | 0.02 | 0.29 | -0.01 | 0.716 | 1.429 | 166.58 | 43.1 |
| 11.6 | -1.60 | -1.50 | -1.49 | 0.06 | -0.03 | -0.05 | 1.77 | 1.86 | 2.32 | 0.00 | 0.26 | -0.02 | 0.698 | 1.421 | 167.08 | 43.5 |
| 11.7 | -1.55 | -1.50 | -1.47 | 0.07 | -0.04 | -0.07 | 1.69 | 1.83 | 2.16 | 0.02 | 0.28 | -0.05 | 0.676 | 1.402 | 166.20 | 43.8 |
| 11.8 | -1.48 | -1.51 | -1.42 | 0.06 | -0.08 | -0.04 | 1.66 | 1.75 | 2.05 | 0.03 | 0.27 | -0.06 | 0.659 | 1.381 | 165.19 | 43.8 |
| 11.9 | -1.48 | -1.48 | -1.34 | 0.06 | -0.10 | -0.05 | 1.61 | 1.64 | 2.01 | 0.02 | 0.23 | -0.05 | 0.645 | 1.361 | 164.12 | 43.7 |
| 12.0 | -1.41 | -1.40 | -1.36 | 0.08 | -0.09 | -0.04 | 1.51 | 1.58 | 1.99 | 0.02 | 0.20 | -0.09 | 0.633 | 1.339 | 162.86 | 43.6 |
| 12.1 | -1.35 | -1.37 | -1.39 | 0.09 | -0.08 | 0.00 | 1.51 | 1.55 | 1.91 | 0.05 | 0.19 | -0.08 | 0.624 | 1.326 | 162.64 | 43.5 |
| 12.2 | -1.34 | -1.35 | -1.38 | 0.06 | -0.09 | 0.00 | 1.48 | 1.49 | 1.79 | 0.08 | 0.17 | -0.05 | 0.604 | 1.312 | 162.22 | 44.0 |
| 12.3 | -1.32 | -1.30 | -1.30 | 0.05 | -0.08 | -0.01 | 1.43 | 1.42 | 1.69 | 0.06 | 0.15 | -0.05 | 0.588 | 1.286 | 160.30 | 43.9 |
| 12.4 | -1.28 | -1.25 | -1.24 | 0.05 | -0.08 | -0.02 | 1.37 | 1.38 | 1.69 | 0.07 | 0.14 | -0.05 | 0.584 | 1.266 | 159.07 | 43.5 |
| 12.5 | -1.25 | -1.22 | -1.28 | 0.03 | -0.07 | -0.01 | 1.33 | 1.32 | 1.64 | 0.07 | 0.13 | -0.07 | 0.571 | 1.254 | 158.92 | 43.8 |
| 13.0 | -1.08 | -1.06 | -1.09 | -0.02 | -0.08 | 0.00 | 1.13 | 1.18 | 1.32 | 0.02 | 0.11 | -0.04 | 0.521 | 1.162 | 153.16 | 43.3 |
| 13.5 | -0.92 | -0.89 | -0.93 | 0.00 | -0.06 | -0.02 | 0.94 | 0.96 | 1.08 | 0.02 | 0.04 | -0.02 | 0.468 | 1.063 | 145.40 | 43.1 |
| 14.0 | -0.74 | -0.75 | -0.80 | -0.01 | -0.04 | -0.03 | 0.82 | 0.86 | 0.96 | 0.01 | 0.04 | -0.05 | 0.448 | 0.983 | 139.42 | 41.6 |
| 14.5 | -0.60 | -0.56 | -0.65 | -0.02 | -0.02 | 0.02 | 0.72 | 0.72 | 0.81 | 0.01 | 0.02 | -0.04 | 0.425 | 0.884 | 129.94 | 39.6 |
| 15.0 | -0.45 | -0.45 | -0.50 | 0.01 | -0.02 | 0.02 | 0.67 | 0.73 | 0.76 | 0.00 | -0.02 | -0.03 | 0.442 | 0.812 | 123.46 | 35.5 |
| 15.5 | -0.36 | -0.36 | -0.41 | 0.01 | -0.02 | 0.00 | 0.65 | 0.65 | 0.69 | -0.01 | 0.01 | -0.01 | 0.440 | 0.753 | 118.36 | 33.3 |
| 16.0 | -0.27 | -0.27 | -0.31 | 0.00 | 0.01 | 0.00 | 0.57 | 0.58 | 0.60 | 0.01 | 0.00 | 0.00 | 0.428 | 0.684 | 110.87 | 31.7 |
| 16.5 | -0.21 | -0.18 | -0.25 | 0.02 | 0.01 | 0.01 | 0.55 | 0.55 | 0.55 | 0.02 | 0.01 | -0.02 | 0.435 | 0.635 | 106.13 | 29.3 |
| 17.0 | -0.16 | -0.13 | -0.17 | 0.01 | 0.02 | 0.01 | 0.50 | 0.53 | 0.52 | 0.02 | 0.01 | -0.01 | 0.439 | 0.588 | 101.40 | 27.4 |
| 17.5 | -0.10 | -0.08 | -0.12 | 0.01 | 0.01 | 0.01 | 0.45 | 0.49 | 0.47 | 0.01 | 0.02 | 0.00 | 0.435 | 0.539 | 95.53 | 26.0 |
| 18.0 | -0.06 | -0.03 | -0.05 | 0.00 | 0.01 | -0.01 | 0.40 | 0.45 | 0.43 | 0.01 | 0.02 | -0.01 | 0.438 | 0.488 | 89.06 | 24.1 |
| 18.5 | 0.01 | 0.01 | 0.00 | 0.00 | 0.01 | 0.00 | 0.37 | 0.41 | 0.37 | 0.02 | 0.02 | -0.01 | 0.444 | 0.437 | 81.89 | 22.1 |
| 19.0 | 0.05 | 0.05 | 0.06 | 0.01 | 0.01 | -0.01 | 0.35 | 0.37 | 0.36 | 0.02 | 0.02 | -0.01 | 0.457 | 0.394 | 75.79 | 19.8 |
| 19.5 | 0.10 | 0.10 | 0.10 | 0.00 | 0.00 | -0.01 | 0.32 | 0.34 | 0.34 | 0.00 | 0.03 | -0.01 | 0.472 | 0.353 | 69.78 | 17.7 |
| 20.0 | 0.14 | 0.15 | 0.15 | 0.01 | 0.00 | -0.01 | 0.30 | 0.32 | 0.30 | 0.01 | 0.02 | -0.02 | 0.491 | 0.310 | 62.78 | 15.4 |
| 20.5 | 0.18 | 0.19 | 0.18 | 0.00 | 0.00 | 0.00 | 0.27 | 0.29 | 0.28 | 0.01 | 0.02 | -0.01 | 0.508 | 0.276 | 57.25 | 13.5 |
| 21.0 | 0.21 | 0.22 | 0.23 | 0.00 | 0.00 | 0.00 | 0.25 | 0.26 | 0.26 | 0.00 | 0.02 | -0.01 | 0.528 | 0.245 | 52.10 | 11.8 |
| 21.5 | 0.25 | 0.26 | 0.26 | 0.00 | 0.00 | 0.00 | 0.23 | 0.24 | 0.26 | 0.00 | 0.01 | -0.01 | 0.553 | 0.220 | 47.93 | 10.1 |
| 22.0 | 0.28 | 0.28 | 0.29 | 0.00 | 0.00 | 0.00 | 0.22 | 0.23 | 0.24 | 0.01 | 0.02 | -0.01 | 0.572 | 0.202 | 44.93 | 8.9 |
| 22.5 | 0.31 | 0.32 | 0.31 | 0.01 | 0.00 | 0.00 | 0.21 | 0.22 | 0.22 | 0.00 | 0.02 | -0.01 | 0.588 | 0.186 | 42.36 | 8.0 |
| 23.0 | 0.34 | 0.34 | 0.35 | -0.01 | 0.00 | 0.01 | 0.19 | 0.21 | 0.21 | 0.00 | 0.02 | -0.01 | 0.608 | 0.167 | 39.01 | 7.0 |
| 23.5 | 0.36 | 0.36 | 0.36 | 0.00 | 0.00 | 0.01 | 0.18 | 0.20 | 0.20 | 0.00 | 0.01 | 0.00 | 0.621 | 0.155 | 37.00 | 6.3 |
| 24.0 | 0.38 | 0.38 | 0.38 | 0.00 | 0.00 | 0.00 | 0.17 | 0.19 | 0.18 | 0.01 | 0.01 | 0.00 | 0.634 | 0.143 | 34.76 | 5.7 |

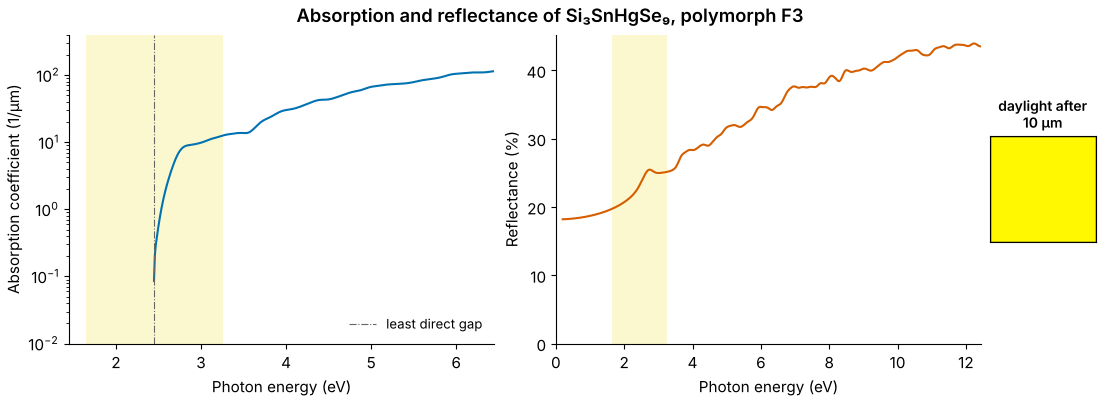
The absorption coefficient of the mean permittivity (left), and the reflectance face on as a mean over polarisations, smoothed by 0.05 eV (middle), moved up by 0.59 eV to HSE06's gap. Yellow marks the visible range. The square is the colour of daylight after 10 µm of the crystal, with no loss to reflection.

Daylight that has passed 10 µm of the crystal has the CIELAB coordinates L* 96, a* -16, b* 133, which is yellow. With no shift it has L* 4, a* 32, b* 7, which is dark purple-red. Daylight and the eye are the CIE's standards, D65 and the observer of 1931.

These are the most prominent peaks of the mean ε₂ between bands below 12 eV, after smoothing by 0.1 eV. The shares are those of the transitions within 0.25 eV of each, by the shells on which they start and end.

| Energy (eV) | ε₂ | Largest shares |
| --- | --- | --- |
| 5.98 | 8.91 | Se p → Se p 33%, Se p → Si p 12% and Se p → Sn p 8% |

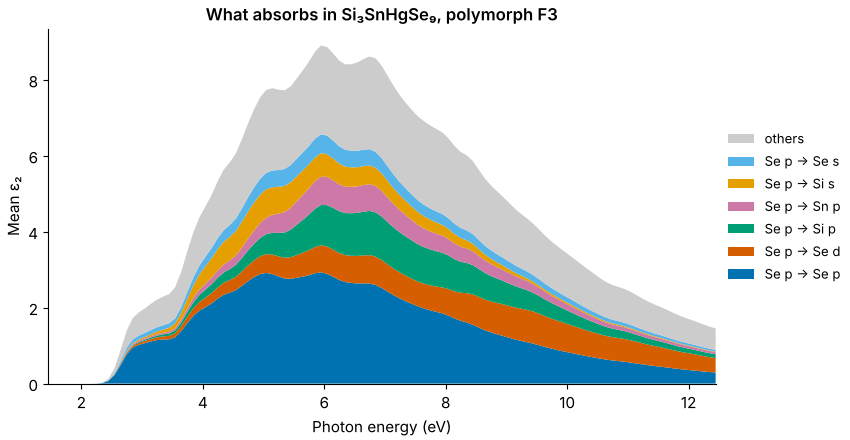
The mean ε₂, moved up by 0.59 eV to HSE06's gap, smoothed by 0.1 eV and split by the shells on which its transitions start and end. The shares are those at the coarser mesh's points, by the states' weights in the atoms' spheres.

#### Energy loss and films

A fast electron loses energy in proportion to −Im(1/ε), which peaks at a plasmon, where ε₁ passes through zero. A peak at which ε₁ stays far from zero comes from transitions between bands, and the main plasmon can lie above the range shown. Local fields, which are left out, move such peaks, and transitions above 30 eV count here only by their static part.

A free-standing film of thickness d passes the share |(1 − r²) e^(iδ) / (1 − r² e^(2iδ))|² of the light, with r = (√ε − 1)/(√ε + 1) and δ = 2π √ε d/λ. The table gives it in %, for the mean permittivity.

| Wavelength (nm) | 50 nm | 200 nm | 1000 nm |
| --- | --- | --- | --- |
| 193 | 0.2 | 0.0 | 0.0 |
| 248 | 1.9 | 0.0 | 0.0 |
| 355 | 33.9 | 3.5 | 0.0 |
| 405 | 33.4 | 7.4 | 0.0 |
| 486 | 38.3 | 32.1 | 17.0 |
| 589 | 42.8 | 74.9 | 73.4 |
| 656 | 46.0 | 47.0 | 94.2 |
| 1064 | 65.1 | 97.8 | 67.3 |
| 1550 | 79.0 | 52.9 | 65.5 |
| 2500 | 90.5 | 50.2 | 100.0 |

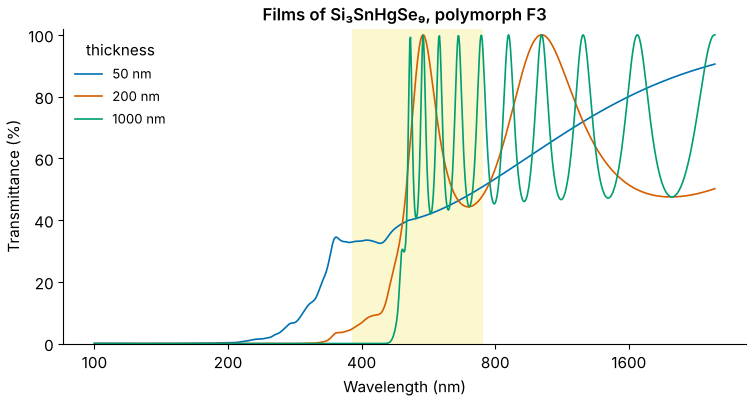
The transmittance of free-standing films of fine grains, with their interference fringes, moved up by 0.59 eV to HSE06's gap. Yellow marks the visible range.

#### Refractive index

Under the gap the principal indices are the roots of the tensor's eigenvalues, and the birefringence is the greatest less the least. The lattice's part, which lowers the index in the infrared, is left out.

| Wavelength (nm) | Least | Middle | Greatest | Mean | Birefringence |
| --- | --- | --- | --- | --- | --- |
| 589 | 2.555 | 2.741 | 2.802 | 2.699 | 0.247 |
| 656 | 2.512 | 2.676 | 2.748 | 2.645 | 0.236 |
| 1064 | 2.424 | 2.552 | 2.641 | 2.539 | 0.217 |
| 1550 | 2.400 | 2.520 | 2.612 | 2.510 | 0.212 |
| 2500 | 2.387 | 2.504 | 2.596 | 2.496 | 0.209 |
| 5000 | 2.381 | 2.497 | 2.589 | 2.489 | 0.208 |

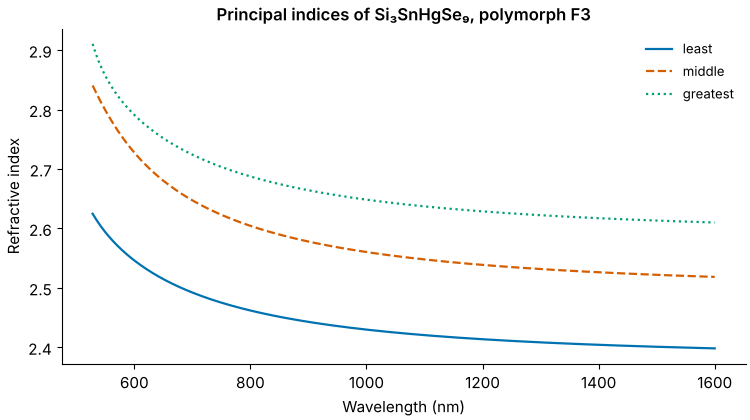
The three principal refractive indices where the crystal doesn't absorb by direct transitions, moved up by 0.59 eV to HSE06's gap. The lattice's part is left out.

Up to 1.84 eV the mean permittivity fits Sellmeier's form n² = 3.4595 + 2.7329 λ²/(λ² − 0.09850), with λ in µm, and misses by 4.4e-04 as a root mean square. From it come the group index, n − λ dn/dλ, and the dispersion of the group velocity, λ³/(2πc²) d²n/dλ². The lattice's part, which turns the dispersion negative in the infrared, is left out.

| Wavelength (nm) | Index | Group index | Dispersion (fs²/mm) |
| --- | --- | --- | --- |
| 1064 | 2.540 | 2.653 | 706 |
| 1550 | 2.512 | 2.560 | 420 |
| 2500 | 2.497 | 2.515 | 241 |

#### Excitons

The gap is indirect, so this is the exciton between the two band edges, and not the one that light makes directly. The band structure's run gave the edges' curvatures along x, y and z, as inverse masses in units of the free electron's: -0.094, 0.021, 0.325 for holes and 2.415, 1.627, 0.084 for electrons. Their means are 0.084 and 1.375, so the reduced mass is μ = 1/(0.084 + 1.375) = 0.685. With the electronic permittivity ε = 6.19, the hydrogen model binds an exciton by 13.606 eV × μ/ε² = 243 meV, at a radius of 0.529 Å × ε/μ = 4.8 Å. That radius is under 8 Å, the least at which the model is trusted here, so the number only says that the exciton is tightly bound.

#### As a solar absorber

A film of thickness d with a mirror behind it absorbs the share 1 − exp(−2αd) of each energy in the standard spectrum AM1.5G (ASTM G173, 1000 W/m²), which gives its short-circuit current J. Its dark current is taken as the emission of a perfect absorber with its gap of 2.3526 eV, without spin–orbit coupling, at 300 K: J₀ = 2πq (kT)³ (x² + 2x + 2) exp(−x)/(h³c²) = 6.96e-34 mA/cm², with q the electron's charge and x the gap over kT. So a weak edge lowers the current, and isn't allowed to raise the open-circuit voltage, V = kT ln(J/J₀ + 1)/q. The efficiency is the greatest power on the diode's curve, J × V × the fill factor, over the sunlight's. All the sunlight above the gap would give 8.2 mA/cm² and 15.4%, which is Shockley and Queisser's limit. Defects, reflection and transport are left out.

| Thickness (nm) | J (mA/cm²) | Share of the light above the gap (%) | V (V) | Fill factor | Efficiency (%) |
| --- | --- | --- | --- | --- | --- |
| 50 | 3.04 | 37 | 2.002 | 0.932 | 5.7 |
| 100 | 4.29 | 53 | 2.011 | 0.932 | 8.0 |
| 200 | 5.24 | 64 | 2.017 | 0.932 | 9.8 |
| 500 | 6.00 | 74 | 2.020 | 0.932 | 11.3 |
| 1000 | 6.38 | 78 | 2.022 | 0.932 | 12.0 |
| 2000 | 6.64 | 81 | 2.023 | 0.932 | 12.5 |
| 5000 | 6.81 | 83 | 2.023 | 0.932 | 12.8 |

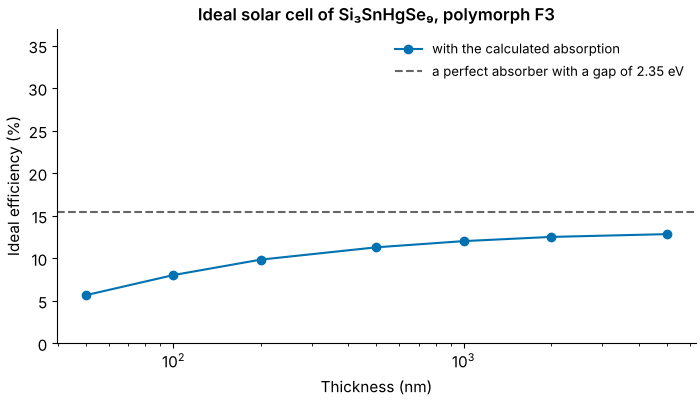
An ideal solar cell's efficiency against the film's thickness, with two passes of the light and a perfect absorber's dark current.

#### Error bars

Each value was found again from the coarser mesh's spectrum, and with the gap raised by its own error bar. Its error bar is the root of the sum of the two changes' squares. That covers the sampling of the Brillouin zone alone. The last column has each value with r²SCAN+rVV10's own gap, and so shows how much it hangs on the functional. Neither covers excitons, local fields or the lattice's motion.

|  | Finer mesh | Coarser mesh | Gap raised by its error bar | ± | With no shift |
| --- | --- | --- | --- | --- | --- |
| Mean electronic permittivity after the shift | 6.192 | 6.185 | 6.187 | 0.009 | 6.796 |
| Least principal permittivity | 5.662 | 5.659 | 5.658 | 0.005 | 6.174 |
| Greatest principal permittivity | 6.693 | 6.684 | 6.687 | 0.011 | 7.359 |
| Mean index at 589 nm | 2.6994 | 2.6960 | 2.6972 | 0.0040 | – |
| Birefringence at 589 nm without local fields | 0.2474 | 0.2434 | 0.2469 | 0.0040 | – |
| Energy at which absorption first reaches 1 per µm (eV) | 2.533 | 2.555 | 2.539 | 0.023 | 1.958 |
| Absorption 0.5 eV above the least direct gap (1/µm) | 9.46 | 10.41 | 9.48 | 0.95 | 7.44 |
| Absorption 1 eV above the least direct gap (1/µm) | 13.73 | 12.44 | 13.76 | 1.29 | 11.22 |
| Ideal solar efficiency of a 500 nm film (%) | 11.30 | 10.81 | 11.21 | 0.49 | 21.43 |
| Ideal solar efficiency of a 2 µm film (%) | 12.52 | 12.01 | 12.45 | 0.51 | 23.51 |
| Solar limit of a perfect absorber with the same gap (%) | 15.42 | 15.42 | 15.31 | 0.11 | 27.98 |
| Reflectance at 589 nm (%) | 21.09 | 21.04 | 21.06 | 0.05 | 26.03 |

The error bar of HSE06's gaps is the 0.0057 eV between its two meshes, and covers the mesh alone.

#### Limits

The least gap is 0.09 eV under the least direct one, and absorption between the two, which needs a phonon, is left out.

The shift rests on HSE06. Another hybrid can give another gap, which the error bars don't cover.

The exciton's radius is too small for the hydrogen model, so its binding is only a rough size.

Local fields differ between the axes, so they can change the birefringence by far more than its error bar here. A self-consistent response to a field includes them, and this spectrum doesn't.

Gaussians at a few k-points give the absorption just above the edge as separate bumps, and what they spill under the least direct gap is cut from ε₂ but kept in ε₁. So the onset and any thin film's efficiency are rough.

```

mean electronic permittivity after the shift: 6.19 + 0.04 = 6.23, not 6.19 (0.6% more)
mean index at 589 nm: 2.706, not 2.699 (0.3% more)
local fields are still left out, and the other values, tables and pictures keep the first bands
wall time: 577 s on 16 CPU cores (AMD EPYC)
```

Further known sources of error: the limited number of empty bands.

## Carrier masses of Si3SnHgSe9 (F3)

The bands are VASP's, in r²SCAN, with a Hubbard U where the polymorph has one.

The values are those of one ordering, F3-1, which stands for 96% of the polymorph at 300 K. The other orderings are left out, and so is the scattering by disorder.

### The bands

The cell, in Å, is the one relaxed in r²SCAN+rVV10, with 28 atoms. Tensors below are in its Cartesian frame, directions in square brackets are the nearest short multiples of its vectors, within 8°, and k-points are fractions of its reciprocal vectors.

```
    6.6012    -0.0070     0.0028
    1.5300     8.0766     0.0017
    0.9960     2.6548    14.7732
```

The density was found in r²SCAN without spin–orbit coupling, in VASP, with plane waves to 500 eV on a 4×4×2 mesh. rVV10, which serves the forces, is left out.

VASP printed these iterations, with the energy, its change and the residuals:

```
       N       E                     dE             d eps       ncg     rms          rms(c)
DAV:   1    -0.470626317369E+03   -0.47063E+03   -0.45831E+00  8104   0.116E+01    0.397E+00
DAV:   2    -0.470561781159E+03    0.64536E-01   -0.41956E-01  9816   0.487E+00    0.299E+00
DAV:   3    -0.470566611558E+03   -0.48304E-02   -0.21056E-01  9400   0.226E+00    0.800E-01
DAV:   4    -0.470561812805E+03    0.47988E-02   -0.42709E-02  9632   0.145E+00    0.518E-01
DAV:   5    -0.470562255725E+03   -0.44292E-03   -0.53190E-03  8792   0.291E-01    0.238E-01
DAV:   6    -0.470561894182E+03    0.36154E-03   -0.13686E-03  8784   0.280E-01    0.466E-02
DAV:   7    -0.470561887948E+03    0.62343E-05   -0.14633E-04  5040   0.595E-02    0.336E-02
DAV:   8    -0.470561856828E+03    0.31120E-04   -0.22370E-05  3960   0.943E-02    0.101E-02
DAV:   9    -0.470561857239E+03   -0.41121E-06   -0.12386E-05  3848   0.533E-02
   1 F= -.47056186E+03 E0= -.47056186E+03  d E =-.133820E-69
```

Transport needs the bands' slopes within a few kT of each edge, which a uniform mesh smooths over where a valley is narrow. So the levels were found on a 6×6×4 mesh, and its spacing was then halved, up to three times, wherever a band bends sharply near an edge. That gave 102 distinct k-points, 76 of them on the uniform mesh. 15 valence and 6 conduction bands come within 1.2 eV of the edges, and BoltzTraP2 fitted each by a Fourier series that reaches 109 Å in real space. The density, the levels and the fit took 3258 s on 16 CPUs (Intel Xeon @ 2.80GHz).

These are the levels in eV that VASP returned at those k-points, beginning with the nearest to either edge. V1 is the highest valence level and C1 the lowest conduction level.

| k | V3 | V2 | V1 | C1 | C2 | C3 |
| --- | --- | --- | --- | --- | --- | --- |
| (0.5, 0, 0) | 1.5504 | 1.6930 | 1.7129 | 3.5749 | 3.6742 | 4.1155 |
| (0.5, 0, 0.125) | 1.5579 | 1.6897 | 1.7046 | 3.5758 | 3.6684 | 4.1021 |
| (0, 0.5, 0) | 1.5976 | 1.6986 | 1.8034 | 4.1114 | 4.1886 | 4.8933 |
| (0.5, 0, 0.25) | 1.5782 | 1.6794 | 1.6829 | 3.5799 | 3.6528 | 4.0716 |
| (0, 0.333, 0) | 1.5603 | 1.6796 | 1.7982 | 4.0089 | 4.1069 | 4.8579 |
| (0.167, 0.5, 0) | 1.5568 | 1.7009 | 1.7962 | 4.0942 | 4.1866 | 4.6415 |
| (0.167, 0.5, −0.25) | 1.5440 | 1.6602 | 1.7925 | 4.1080 | 4.1924 | 4.6312 |
| (0, 0.5, 0.25) | 1.6008 | 1.7074 | 1.7905 | 4.1224 | 4.1859 | 4.8722 |
| (0.5, 0, 0.375) | 1.5976 | 1.6451 | 1.6728 | 3.5899 | 3.6319 | 4.0430 |
| (0.167, −0.333, 0) | 1.5543 | 1.6138 | 1.7876 | 4.0677 | 4.1417 | 4.6137 |
| (0.167, −0.333, −0.25) | 1.5234 | 1.6004 | 1.7857 | 4.0549 | 4.1412 | 4.6080 |
| (0, 0.333, −0.25) | 1.6475 | 1.6695 | 1.7814 | 4.0113 | 4.1026 | 4.8367 |
| (0.5, 0.083, 0) | 1.5411 | 1.6668 | 1.7212 | 3.6003 | 3.6969 | 4.1292 |
| (0.5, 0.083, −0.125) | 1.5462 | 1.6582 | 1.7134 | 3.6005 | 3.6980 | 4.1132 |
| (0.5, 0, 0.5) | 1.6092 | 1.6113 | 1.6688 | 3.6018 | 3.6158 | 4.0316 |
| (0.5, 0.083, 0.125) | 1.5469 | 1.6721 | 1.7166 | 3.6022 | 3.6845 | 4.1201 |
| (0.5, 0.083, −0.25) | 1.5594 | 1.6407 | 1.7009 | 3.6027 | 3.6872 | 4.0834 |
| (0, 0.333, 0.25) | 1.5679 | 1.6949 | 1.7747 | 4.0045 | 4.1190 | 4.8811 |
| (0.167, 0.5, 0.5) | 1.5731 | 1.6574 | 1.7742 | 4.1211 | 4.2058 | 4.6451 |
| (0.333, 0.5, 0) | 1.5445 | 1.6412 | 1.7738 | 4.0233 | 4.1138 | 4.3061 |
| (0.167, 0.333, 0) | 1.5650 | 1.7064 | 1.7737 | 3.9914 | 4.1063 | 4.6594 |
| (0.167, 0.5, 0.25) | 1.5721 | 1.7069 | 1.7731 | 4.1062 | 4.2000 | 4.6552 |
| (0, 0.5, 0.5) | 1.5890 | 1.7223 | 1.7717 | 4.1342 | 4.1818 | 4.8549 |
| (0.5, 0.083, 0.25) | 1.5614 | 1.6769 | 1.6989 | 3.6087 | 3.6646 | 4.0935 |
| (0.5, 0.5, 0) | 1.5519 | 1.6172 | 1.7705 | 3.9902 | 3.9978 | 4.2316 |
| (0.5, 0.083, −0.375) | 1.5786 | 1.6119 | 1.6940 | 3.6096 | 3.6674 | 4.0586 |
| (0.167, 0.333, 0.25) | 1.5798 | 1.6800 | 1.7695 | 3.9849 | 4.1183 | 4.6588 |
| (0.167, 0.333, −0.25) | 1.5564 | 1.6940 | 1.7691 | 4.0081 | 4.1184 | 4.6829 |
| (0.167, −0.333, 0.5) | 1.5444 | 1.6384 | 1.7646 | 4.0571 | 4.1485 | 4.6101 |
| (0.167, 0.333, 0.5) | 1.6119 | 1.6567 | 1.7602 | 4.0015 | 4.1311 | 4.6823 |
| (0.333, 0.333, 0) | 1.5221 | 1.6231 | 1.7580 | 3.9970 | 4.0596 | 4.3626 |
| (0.333, −0.333, 0) | 1.5509 | 1.5990 | 1.7578 | 3.9129 | 4.0191 | 4.2541 |
| (0.5, 0.083, 0.375) | 1.5687 | 1.6618 | 1.6894 | 3.6225 | 3.6427 | 4.0659 |
| (0.5, 0.083, 0.5) | 1.5658 | 1.6245 | 1.6919 | 3.6230 | 3.6439 | 4.0519 |
| (0, 0.333, 0.5) | 1.6137 | 1.6979 | 1.7559 | 4.0084 | 4.1138 | 4.8467 |
| (0.333, 0.5, −0.25) | 1.5544 | 1.6208 | 1.7558 | 4.0278 | 4.1146 | 4.3109 |
| (0.5, 0.333, 0) | 1.5458 | 1.5717 | 1.7553 | 3.8620 | 3.9163 | 4.2466 |
| (0, 0.167, 0) | 1.5770 | 1.6070 | 1.7501 | 3.7959 | 3.9246 | 4.7862 |
| (0, 0.167, −0.25) | 1.6131 | 1.6392 | 1.7496 | 3.7975 | 3.9266 | 4.7803 |
| (0.333, 0.5, 0.25) | 1.5288 | 1.6328 | 1.7494 | 4.0312 | 4.1020 | 4.3033 |
| (0.417, −0.083, 0.125) | 1.5318 | 1.6630 | 1.7014 | 3.6305 | 3.7235 | 4.1165 |
| (0.417, 0, 0.125) | 1.5547 | 1.6743 | 1.6990 | 3.6306 | 3.6971 | 4.1112 |
| (0.333, 0.333, 0.25) | 1.5362 | 1.5958 | 1.7477 | 3.9838 | 4.0609 | 4.3581 |
| (0.417, −0.083, 0.25) | 1.5534 | 1.6389 | 1.6994 | 3.6323 | 3.7087 | 4.0924 |
| (0.167, −0.167, −0.25) | 1.5433 | 1.5883 | 1.7472 | 3.8957 | 3.9678 | 4.5843 |
| (0.333, −0.333, −0.25) | 1.5241 | 1.5923 | 1.7470 | 3.9216 | 3.9979 | 4.2709 |
| (0.417, 0, 0.25) | 1.5691 | 1.6572 | 1.6834 | 3.6331 | 3.6817 | 4.0875 |
| (0.167, −0.333, 0.25) | 1.5632 | 1.6927 | 1.7463 | 4.0682 | 4.1508 | 4.6162 |
| (0.417, 0, 0) | 1.5483 | 1.6805 | 1.7099 | 3.6337 | 3.7071 | 4.1253 |
| (0.417, −0.083, 0) | 1.5246 | 1.6717 | 1.7114 | 3.6339 | 3.7299 | 4.1332 |
| (0.333, 0.333, −0.25) | 1.5126 | 1.6367 | 1.7443 | 4.0112 | 4.0814 | 4.3557 |
| (0.167, −0.167, 0) | 1.5349 | 1.5449 | 1.7437 | 3.9115 | 3.9756 | 4.5853 |
| (0.5, 0.333, −0.25) | 1.5204 | 1.6234 | 1.7426 | 3.8699 | 3.9408 | 4.2098 |
| (0.417, 0, −0.125) | 1.5551 | 1.6799 | 1.7076 | 3.6378 | 3.7080 | 4.1207 |
| (0.417, −0.083, −0.125) | 1.5271 | 1.6769 | 1.7158 | 3.6391 | 3.7249 | 4.1312 |
| (0.5, 0.5, 0.25) | 1.5309 | 1.6072 | 1.7401 | 3.9807 | 4.0160 | 4.2454 |
| (0.167, 0.167, 0.25) | 1.5800 | 1.6365 | 1.7395 | 3.8313 | 3.9559 | 4.6034 |
| (0.417, 0, −0.25) | 1.5750 | 1.6731 | 1.6919 | 3.6411 | 3.6991 | 4.0981 |
| (0.417, −0.083, 0.375) | 1.5928 | 1.6070 | 1.7030 | 3.6415 | 3.6911 | 4.0737 |
| (0.417, 0, 0.375) | 1.5847 | 1.6270 | 1.6746 | 3.6435 | 3.6664 | 4.0666 |
| (0.333, −0.333, 0.25) | 1.5388 | 1.6805 | 1.7362 | 3.9234 | 3.9976 | 4.2500 |
| (0.417, 0, −0.375) | 1.5929 | 1.6501 | 1.6774 | 3.6448 | 3.6829 | 4.0722 |
| (0.417, −0.083, −0.25) | 1.5425 | 1.6859 | 1.7068 | 3.6451 | 3.7097 | 4.1103 |
| (0.333, 0.5, 0.5) | 1.5028 | 1.6034 | 1.7342 | 4.0351 | 4.1034 | 4.3093 |
| (0.333, 0.333, 0.5) | 1.5187 | 1.6154 | 1.7323 | 3.9994 | 4.0802 | 4.3545 |
| (0.5, 0.167, 0) | 1.5288 | 1.6146 | 1.7308 | 3.6688 | 3.7572 | 4.1644 |
| (0.333, −0.333, 0.5) | 1.5119 | 1.6556 | 1.7306 | 3.9345 | 3.9754 | 4.2643 |
| (0.333, −0.167, −0.25) | 1.5013 | 1.6538 | 1.7304 | 3.7917 | 3.8565 | 4.2032 |
| (0.333, 0.167, 0) | 1.5731 | 1.5877 | 1.7294 | 3.8509 | 3.8991 | 4.2598 |
| (0.333, 0.167, 0.25) | 1.5412 | 1.6079 | 1.7289 | 3.8271 | 3.8972 | 4.2663 |
| (0.417, 0, 0.5) | 1.6018 | 1.6104 | 1.6729 | 3.6509 | 3.6645 | 4.0597 |
| (0.417, −0.083, −0.375) | 1.5534 | 1.6800 | 1.6998 | 3.6526 | 3.6897 | 4.0846 |
| (0.167, 0.167, 0.5) | 1.5953 | 1.6406 | 1.7271 | 3.8320 | 3.9663 | 4.6253 |
| (0.5, 0.333, 0.25) | 1.5296 | 1.5943 | 1.7262 | 3.8449 | 3.8987 | 4.2447 |
| (0.417, −0.083, 0.5) | 1.5647 | 1.6435 | 1.7047 | 3.6543 | 3.6791 | 4.0700 |
| (0.167, 0.167, −0.25) | 1.5864 | 1.6516 | 1.7242 | 3.8507 | 3.9676 | 4.6313 |
| (0.333, −0.167, 0) | 1.4985 | 1.6137 | 1.7236 | 3.7874 | 3.8717 | 4.2018 |
| (0, 0.167, 0.25) | 1.6086 | 1.6342 | 1.7217 | 3.7969 | 3.9289 | 4.7296 |
| (0.5, 0.167, −0.25) | 1.5634 | 1.5909 | 1.7209 | 3.6714 | 3.7593 | 4.1195 |
| (0.333, −0.167, 0.25) | 1.5689 | 1.6189 | 1.7197 | 3.7837 | 3.8583 | 4.1836 |
| (0.167, 0.167, 0) | 1.5805 | 1.6682 | 1.7195 | 3.8494 | 3.9569 | 4.6060 |
| (0.167, −0.167, 0.5) | 1.5437 | 1.6627 | 1.7173 | 3.8812 | 3.9660 | 4.5983 |
| (0, 0.167, 0.5) | 1.6274 | 1.6682 | 1.7169 | 3.7956 | 3.9319 | 4.7405 |
| (0.167, −0.167, 0.25) | 1.5383 | 1.6349 | 1.7168 | 3.8963 | 3.9741 | 4.5974 |
| (0.333, −0.167, 0.5) | 1.5403 | 1.6865 | 1.7142 | 3.7895 | 3.8429 | 4.1838 |
| (0.5, 0.167, 0.5) | 1.5425 | 1.6425 | 1.7104 | 3.6807 | 3.7179 | 4.1050 |
| (0.5, 0.167, 0.25) | 1.5306 | 1.6637 | 1.7083 | 3.6748 | 3.7198 | 4.1444 |
| (0.333, 0.167, −0.25) | 1.5536 | 1.6006 | 1.7071 | 3.8570 | 3.9125 | 4.2424 |
| (0.333, 0.167, 0.5) | 1.5257 | 1.5995 | 1.7055 | 3.8332 | 3.9091 | 4.2495 |
| (0.5, 0.5, 0.5) | 1.4922 | 1.5928 | 1.7037 | 3.9801 | 4.0278 | 4.2611 |
| (0, 0, 0.5) | 1.5684 | 1.6658 | 1.7008 | 3.7179 | 3.8028 | 4.6544 |
| (0.5, 0.333, 0.5) | 1.5005 | 1.6457 | 1.7007 | 3.8570 | 3.9133 | 4.2163 |
| (0.333, 0, 0) | 1.5532 | 1.6611 | 1.6975 | 3.7610 | 3.7830 | 4.1846 |
| (0.167, 0, −0.25) | 1.6088 | 1.6429 | 1.6931 | 3.8097 | 3.8470 | 4.5753 |
| (0, 0, 0) | 1.5935 | 1.6402 | 1.6636 | 3.6895 | 3.8168 | 4.7030 |
| (0.333, 0, −0.25) | 1.5830 | 1.6688 | 1.6833 | 3.7629 | 3.7748 | 4.1810 |
| (0.167, 0, 0.5) | 1.6102 | 1.6458 | 1.6799 | 3.7977 | 3.8332 | 4.5926 |
| (0, 0, 0.25) | 1.5700 | 1.6487 | 1.6780 | 3.7064 | 3.8103 | 4.6923 |
| (0.333, 0, 0.25) | 1.5525 | 1.6340 | 1.6760 | 3.7508 | 3.7675 | 4.1758 |
| (0.333, 0, 0.5) | 1.6065 | 1.6140 | 1.6690 | 3.7533 | 3.7589 | 4.1707 |
| (0.167, 0, 0) | 1.5899 | 1.6419 | 1.6614 | 3.8167 | 3.8515 | 4.5629 |
| (0.167, 0, 0.25) | 1.5861 | 1.6303 | 1.6522 | 3.8063 | 3.8377 | 4.5785 |

BoltzTraP2 returned 1.8046 eV for the valence band's top and 3.5752 eV for the conduction band's bottom. Their difference is a gap of 1.771 eV, against 1.758 eV in the run that relaxed the cell, which had rVV10 and other settings. A semilocal gap is too narrow, and a hybrid functional widens it by mixing in exact exchange. In separate runs in our DFT code, the dielectric-dependent hybrid of r²SCAN made this state's gap 0.855 eV wider than r²SCAN did, so for transport the two sides were moved that much further apart. That matters only for carriers that heat excites across it, and leaves the masses as they are.

A series can swing between its points, so 40 further k-points beside the edges were calculated and kept out of the fit:

| k | V1 calculated | V1 fitted | C1 calculated | C1 fitted |
| --- | --- | --- | --- | --- |
| (0.005, 0.322, −0.011) | 1.7968 | 1.7972 | 3.9931 | 3.9927 |
| (−0.026, 0.325, 0.028) | 1.7978 | 1.7973 | 4.0121 | 4.0119 |
| (−0.016, 0.365, −0.071) | 1.8004 | 1.7986 | 4.0509 | 4.0515 |
| (−0.068, 0.392, 0.057) | 1.8049 | 1.8020 | 4.0893 | 4.0921 |
| (0.005, 0.488, −0.011) | 1.8033 | 1.8034 | 4.1106 | 4.1107 |
| (−0.026, 0.491, 0.028) | 1.8039 | 1.8037 | 4.1117 | 4.1122 |
| (−0.016, −0.468, −0.071) | 1.8014 | 1.8016 | 4.1058 | 4.1066 |
| (−0.068, −0.441, 0.057) | 1.8026 | 1.8028 | 4.0852 | 4.0865 |
| (0.005, 0.488, 0.239) | 1.7909 | 1.7910 | 4.1205 | 4.1206 |
| (−0.026, 0.491, 0.278) | 1.7903 | 1.7897 | 4.1238 | 4.1245 |
| (−0.016, −0.468, 0.179) | 1.7974 | 1.7975 | 4.1122 | 4.1123 |
| (−0.068, −0.441, 0.307) | 1.7891 | 1.7867 | 4.1022 | 4.1005 |
| (0.171, 0.488, −0.011) | 1.7952 | 1.7959 | 4.0891 | 4.0895 |
| (0.14, 0.491, 0.028) | 1.7980 | 1.7968 | 4.0976 | 4.0980 |
| (0.15, −0.468, −0.071) | 1.8019 | 1.8014 | 4.1064 | 4.1071 |
| (0.099, −0.441, 0.057) | 1.8011 | 1.7955 | 4.1151 | 4.1158 |
| (0.171, 0.488, −0.261) | 1.7904 | 1.7903 | 4.1048 | 4.1049 |
| (0.14, 0.491, −0.222) | 1.7969 | 1.7967 | 4.1094 | 4.1096 |
| (0.15, −0.468, −0.321) | 1.7903 | 1.7893 | 4.1211 | 4.1206 |
| (0.099, −0.441, −0.193) | 1.8020 | 1.8003 | 4.1143 | 4.1174 |
| (−0.495, −0.012, −0.011) | 1.7133 | 1.7132 | 3.5758 | 3.5759 |
| (0.474, −0.009, 0.028) | 1.7111 | 1.7116 | 3.5801 | 3.5799 |
| (0.484, 0.032, −0.071) | 1.7130 | 1.7126 | 3.5837 | 3.5837 |
| (0.432, 0.059, 0.057) | 1.7185 | 1.7154 | 3.6401 | 3.6393 |
| (−0.495, −0.012, 0.239) | 1.6870 | 1.6853 | 3.5801 | 3.5800 |
| (0.474, −0.009, 0.278) | 1.6798 | 1.6792 | 3.5853 | 3.5852 |
| (0.484, 0.032, 0.179) | 1.7013 | 1.6983 | 3.5849 | 3.5848 |
| (0.432, 0.059, 0.307) | 1.6884 | 1.6839 | 3.6468 | 3.6455 |
| (−0.495, −0.012, 0.489) | 1.6695 | 1.6694 | 3.6020 | 3.6023 |
| (0.474, −0.009, −0.472) | 1.6713 | 1.6713 | 3.6052 | 3.6055 |
| (0.484, 0.032, 0.429) | 1.6729 | 1.6733 | 3.6073 | 3.6062 |
| (0.432, 0.059, −0.443) | 1.6737 | 1.6759 | 3.6517 | 3.6529 |
| (−0.495, 0.155, −0.011) | 1.7291 | 1.7293 | 3.6546 | 3.6551 |
| (0.474, 0.158, 0.028) | 1.7304 | 1.7301 | 3.6790 | 3.6773 |
| (0.484, 0.199, −0.071) | 1.7351 | 1.7353 | 3.7168 | 3.7143 |
| (0.432, 0.226, 0.057) | 1.7387 | 1.7398 | 3.7953 | 3.7906 |
| (−0.495, 0.155, −0.261) | 1.7182 | 1.7185 | 3.6569 | 3.6574 |
| (0.474, 0.158, −0.222) | 1.7188 | 1.7190 | 3.6845 | 3.6810 |
| (0.484, 0.199, −0.321) | 1.7216 | 1.7209 | 3.7200 | 3.7172 |
| (0.432, 0.226, −0.193) | 1.7308 | 1.7313 | 3.8200 | 3.8030 |

Over all the bands, weighted by how near each level is to its edge, the root mean square miss is 3.1 meV. The series overshoots the calculated edges by 1 meV at most.

### Valleys and band edges

A valley is a minimum of a band's distance from the gap. Minima with a barrier of under 15 meV between them count as one valley, which is placed at a point of symmetry if it holds one, and its depth is that of its lowest point. These lie within 0.3 eV of their edge. Copies are those that symmetry makes, less any that are joined in that way, and more copies or bands hold more carriers at the same energy.

| Carriers | k | Depth (eV) | Copies | Bands |
| --- | --- | --- | --- | --- |
| holes | (0, 0.5, 0) | 0.000 | 1 | 1 |
| holes | (0, 0.5, 0.5) | 0.079 | 1 | 1 |
| holes | (0.5, 0, 0.5) | 0.228 | 1 | 1 |
| holes | (0, 0.5, 0) | 0.249 | 1 | 1 |
| electrons | (0.5, 0, 0) | 0.000 | 1 | 1 |
| electrons | (0.5, 0, 0.5) | 0.041 | 1 | 1 |
| electrons | (0, 0, 0) | 0.115 | 1 | 1 |
| electrons | (0, 0, 0.5) | 0.228 | 1 | 1 |

The highest valence band is 0.15 eV wide among the calculated points, and the lowest conduction band 0.56 eV.

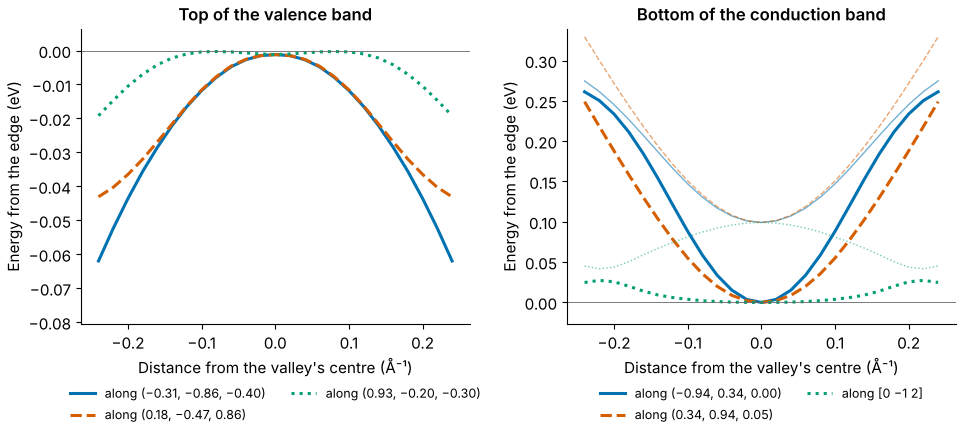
The interpolated bands of Si3SnHgSe9 (F3) near each edge, in r²SCAN, along the three principal axes of that side's conductivity. Thick lines are the band at the edge, and thin ones any of the next three that come into view. The two panels have their own scales.

The band at the holes' edge, in eV from that edge, through k = (0, 0.5, 0):

| Distance (Å⁻¹) | Along (−0.31, −0.86, −0.40) | Along (0.18, −0.47, 0.86) | Along (0.93, −0.20, −0.30) |
| --- | --- | --- | --- |
| −0.24 | −0.0620 | −0.0431 | −0.0192 |
| −0.22 | −0.0524 | −0.0403 | −0.0147 |
| −0.20 | −0.0436 | −0.0365 | −0.0105 |
| −0.18 | −0.0356 | −0.0320 | −0.0070 |
| −0.16 | −0.0285 | −0.0269 | −0.0042 |
| −0.14 | −0.0221 | −0.0216 | −0.0022 |
| −0.12 | −0.0165 | −0.0163 | −0.0010 |
| −0.10 | −0.0118 | −0.0116 | −0.0004 |
| −0.08 | −0.0079 | −0.0077 | −0.0003 |
| −0.06 | −0.0048 | −0.0046 | −0.0004 |
| −0.04 | −0.0027 | −0.0026 | −0.0007 |
| −0.02 | −0.0015 | −0.0015 | −0.0010 |
| 0.00 | −0.0012 | −0.0012 | −0.0012 |
| 0.02 | −0.0015 | −0.0015 | −0.0010 |
| 0.04 | −0.0027 | −0.0026 | −0.0007 |
| 0.06 | −0.0048 | −0.0046 | −0.0004 |
| 0.08 | −0.0079 | −0.0077 | −0.0003 |
| 0.10 | −0.0118 | −0.0116 | −0.0004 |
| 0.12 | −0.0165 | −0.0163 | −0.0010 |
| 0.14 | −0.0221 | −0.0216 | −0.0022 |
| 0.16 | −0.0285 | −0.0269 | −0.0042 |
| 0.18 | −0.0356 | −0.0320 | −0.0070 |
| 0.20 | −0.0436 | −0.0365 | −0.0105 |
| 0.22 | −0.0524 | −0.0403 | −0.0147 |
| 0.24 | −0.0620 | −0.0431 | −0.0192 |

Its rise is its mean move away from the gap at ±0.04 Å⁻¹, and a parabola has m/mₑ = 3.81 eV Å² × k² over that rise. These masses are the fitted series' at this one point, and the next section's average over all the warm carriers. A rise that is smaller than the fit's miss of 3.1 meV gives only a rough one.

| Along | Rise (meV) | Mass (mₑ) |
| --- | --- | --- |
| (−0.31, −0.86, −0.40) | 1.50 | 4.1 |
| (0.18, −0.47, 0.86) | 1.40 | 4.4 |
| (0.93, −0.20, −0.30) | −0.50 | bends towards the gap |

The band at the electrons' edge, in eV from that edge, through k = (0.5, 0, 0):

| Distance (Å⁻¹) | Along (−0.94, 0.34, 0.00) | Along (0.34, 0.94, 0.05) | Along [0 −1 2] |
| --- | --- | --- | --- |
| −0.24 | 0.2612 | 0.2489 | 0.0245 |
| −0.22 | 0.2503 | 0.2181 | 0.0271 |
| −0.20 | 0.2336 | 0.1878 | 0.0253 |
| −0.18 | 0.2113 | 0.1583 | 0.0199 |
| −0.16 | 0.1840 | 0.1298 | 0.0137 |
| −0.14 | 0.1531 | 0.1028 | 0.0089 |
| −0.12 | 0.1203 | 0.0776 | 0.0058 |
| −0.10 | 0.0880 | 0.0548 | 0.0036 |
| −0.08 | 0.0584 | 0.0353 | 0.0019 |
| −0.06 | 0.0335 | 0.0197 | 0.0008 |
| −0.04 | 0.0149 | 0.0085 | 0.0001 |
| −0.02 | 0.0035 | 0.0019 | −0.0002 |
| 0.00 | −0.0003 | −0.0003 | −0.0003 |
| 0.02 | 0.0035 | 0.0019 | −0.0002 |
| 0.04 | 0.0149 | 0.0085 | 0.0001 |
| 0.06 | 0.0335 | 0.0197 | 0.0008 |
| 0.08 | 0.0584 | 0.0353 | 0.0019 |
| 0.10 | 0.0880 | 0.0548 | 0.0036 |
| 0.12 | 0.1203 | 0.0776 | 0.0058 |
| 0.14 | 0.1531 | 0.1028 | 0.0089 |
| 0.16 | 0.1840 | 0.1298 | 0.0137 |
| 0.18 | 0.2113 | 0.1583 | 0.0199 |
| 0.20 | 0.2336 | 0.1878 | 0.0253 |
| 0.22 | 0.2503 | 0.2181 | 0.0271 |
| 0.24 | 0.2612 | 0.2489 | 0.0245 |

Its rises and masses are found in the same way. A rise that is smaller than the fit's miss gives only a rough mass.

| Along | Rise (meV) | Mass (mₑ) |
| --- | --- | --- |
| (−0.94, 0.34, 0.00) | 15.20 | 0.40 |
| (0.34, 0.94, 0.05) | 8.80 | 0.69 |
| [0 −1 2] | 0.40 | 15 |

### Effective masses

The mass that counts for conduction averages over every valley and band that the carriers occupy. With one time τ between collisions, σ = ne²τ/m, so the calculated σ/τ and n give the tensor 1/m without any knowledge of τ.

For holes at 300 K, BoltzTraP2 returned these densities and conductivities, with σ/τ in 10¹⁶ S/(m s):

| Fermi level into the band (eV) | Holes per cm³ | xx | xy | xz | yy | yz | zz |
| --- | --- | --- | --- | --- | --- | --- | --- |
| −0.270 | 1.10×10¹⁶ | 0.0031 | 0.0011 | 0.0010 | 0.0067 | 0.0007 | 0.0052 |
| −0.250 | 2.39×10¹⁶ | 0.0066 | 0.0024 | 0.0022 | 0.0145 | 0.0014 | 0.0113 |
| −0.230 | 5.19×10¹⁶ | 0.0144 | 0.0052 | 0.0048 | 0.0314 | 0.0031 | 0.0244 |
| −0.210 | 1.12×10¹⁷ | 0.0312 | 0.0113 | 0.0104 | 0.0680 | 0.0068 | 0.0529 |
| −0.190 | 2.44×10¹⁷ | 0.0677 | 0.0244 | 0.0226 | 0.1474 | 0.0147 | 0.1147 |
| −0.170 | 5.28×10¹⁷ | 0.1467 | 0.0529 | 0.0490 | 0.3195 | 0.0318 | 0.2486 |
| −0.150 | 1.14×10¹⁸ | 0.3177 | 0.1147 | 0.1060 | 0.6921 | 0.0687 | 0.5384 |
| −0.130 | 2.48×10¹⁸ | 0.6874 | 0.2483 | 0.2290 | 1.4982 | 0.1486 | 1.1645 |
| −0.110 | 5.36×10¹⁸ | 1.4841 | 0.5370 | 0.4931 | 3.2382 | 0.3200 | 2.5128 |
| −0.090 | 1.15×10¹⁹ | 3.1897 | 1.1580 | 1.0541 | 6.9760 | 0.6844 | 5.3938 |
| −0.070 | 2.47×10¹⁹ | 6.7899 | 2.4829 | 2.2180 | 14.9242 | 1.4409 | 11.4516 |
| −0.050 | 5.21×10¹⁹ | 14.1735 | 5.2605 | 4.5193 | 31.4746 | 2.9383 | 23.7759 |

Between those rows, the 1.0×10¹⁷ holes per cm³ of a net doping of 10¹⁷ have this σ/τ, in the same unit:

```
    0.027773     0.010020     0.009272
    0.010020     0.060477     0.006015
    0.009272     0.006015     0.047074
```

Dividing by ne²/mₑ = 0.2818, also in that unit, gives 1/m in 1/mₑ:

```
    0.09856     0.03556     0.03290
    0.03556     0.21461     0.02135
    0.03290     0.02135     0.16705
```

Its principal masses are 4.2 along (0.32, 0.86, 0.41), 6.2 along (0.18, −0.47, 0.86) and 12 along (0.93, −0.20, −0.30). The conductivity mass of grains side by side is their harmonic mean, 6.25 mₑ. The Fermi level lies 0.213 eV from the edge, inside the gap, where one parabolic band of free electrons would hold 6.62×10¹⁵ per cm³. The density-of-states mass is therefore (1.00×10¹⁷/6.62×10¹⁵)^(2/3) = 6.11 mₑ.

With four different tenths of the k-points left out of the fit, though never the two at the edges, the conductivity mass is 6.415, 6.506, 6.261 and 6.402. Its largest change, 0.26 mₑ, is taken as the error from the sampling.

For electrons at 300 K, BoltzTraP2 returned these densities and conductivities, with σ/τ in 10¹⁶ S/(m s):

| Fermi level into the band (eV) | Electrons per cm³ | xx | xy | xz | yy | yz | zz |
| --- | --- | --- | --- | --- | --- | --- | --- |
| −0.206 | 1.23×10¹⁶ | 0.0704 | −0.0081 | 0.0005 | 0.0511 | 0.0022 | 0.0042 |
| −0.186 | 2.66×10¹⁶ | 0.1526 | −0.0174 | 0.0012 | 0.1107 | 0.0047 | 0.0090 |
| −0.166 | 5.76×10¹⁶ | 0.3307 | −0.0378 | 0.0025 | 0.2398 | 0.0102 | 0.0196 |
| −0.146 | 1.25×10¹⁷ | 0.7164 | −0.0819 | 0.0054 | 0.5194 | 0.0220 | 0.0423 |
| −0.126 | 2.70×10¹⁷ | 1.5503 | −0.1771 | 0.0118 | 1.1240 | 0.0477 | 0.0916 |
| −0.106 | 5.84×10¹⁷ | 3.3483 | −0.3821 | 0.0252 | 2.4278 | 0.1029 | 0.1977 |
| −0.086 | 1.26×10¹⁸ | 7.2019 | −0.8202 | 0.0536 | 5.2227 | 0.2209 | 0.4248 |
| −0.066 | 2.68×10¹⁸ | 15.3570 | −1.7413 | 0.1111 | 11.1403 | 0.4693 | 0.9035 |
| −0.046 | 5.64×10¹⁸ | 32.1791 | −3.6156 | 0.2194 | 23.3595 | 0.9762 | 1.8832 |
| −0.026 | 1.15×10¹⁹ | 65.2441 | −7.1985 | 0.3932 | 47.4302 | 1.9522 | 3.7792 |
| −0.006 | 2.23×10¹⁹ | 125.2130 | −13.3502 | 0.5868 | 91.2903 | 3.6610 | 7.1248 |
| +0.014 | 4.05×10¹⁹ | 222.5140 | −22.3693 | 0.6156 | 163.1460 | 6.3033 | 12.3381 |
| +0.034 | 6.79×10¹⁹ | 362.2400 | −33.2263 | 0.1952 | 268.3060 | 9.8961 | 19.4562 |

Between those rows, the 1.0×10¹⁷ electrons per cm³ of a net doping of 10¹⁷ have this σ/τ, in the same unit:

```
    0.5738    -0.0656     0.0044
   -0.0656     0.4160     0.0177
    0.0044     0.0177     0.0339
```

Dividing by ne²/mₑ = 0.2818, also in that unit, gives 1/m in 1/mₑ:

```
    2.036    -0.233     0.015
   -0.233     1.476     0.063
    0.015     0.063     0.120
```

Its principal masses are 0.47 along (0.94, −0.34, 0.00), 0.72 along (0.34, 0.94, 0.05) and 8.5 along [0 −1 2]. The conductivity mass of grains side by side is their harmonic mean, 0.826 mₑ. The Fermi level lies 0.151 eV from the edge, inside the gap, where one parabolic band of free electrons would hold 7.16×10¹⁶ per cm³. The density-of-states mass is therefore (1.00×10¹⁷/7.16×10¹⁶)^(2/3) = 1.25 mₑ.

With four different tenths of the k-points left out of the fit, though never the two at the edges, the conductivity mass is 0.8244, 0.8299, 0.8262 and 0.8291. Its largest change, 0.0041 mₑ, is taken as the error from the sampling. BoltzTraP2's four fits and sums, for both carriers, took 19 s on 4 CPUs (Intel Xeon @ 2.80GHz).

Hotter carriers reach further from the edge, where a band is no longer a parabola and other valleys begin:

| Carriers | T (K) | Lightest | Middle | Heaviest | Conductivity mass | Density-of-states mass |
| --- | --- | --- | --- | --- | --- | --- |
| holes | 300 | 4.21 | 6.16 | 12.5 | 6.25 | 6.11 |
| holes | 600 | 5.81 | 8.98 | 16.0 | 8.67 | 5.77 |
| holes | 900 | 7.56 | 11.4 | 18.9 | 11.0 | 5.47 |
| electrons | 300 | 0.472 | 0.717 | 8.54 | 0.826 | 1.25 |
| electrons | 600 | 0.647 | 0.793 | 14.4 | 1.04 | 1.37 |
| electrons | 900 | 0.883 | 0.922 | 22.9 | 1.33 | 1.51 |

### The undoped crystal

A band holds carriers as N = 2(m kT/2πħ²)^(3/2) levels at its edge would, with m the density-of-states mass above. Heat then excites nᵢ = √(N_c N_v) exp(−E_g/2kT) of each kind. The gap is 1.771 + 0.855 = 2.626 eV, with the correction from the dielectric-dependent hybrid of r²SCAN, and is kept at its value for atoms at rest. Hybrids differ in how much exact exchange they mix in, and so in the gap. In the calculation of this polymorph's optics, HSE06 widens it by 2.353 − 1.758 = 0.595 eV. That would multiply nᵢ at 300 K by exp((0.855 − 0.595) eV/2kT), which is about 150, and shows how uncertain nᵢ is.

| T (K) | N_c (per cm³) | N_v (per cm³) | E_g/2kT | nᵢ (per cm³) | Fermi level above the valence top (eV) |
| --- | --- | --- | --- | --- | --- |
| 300 | 3.50×10¹⁹ | 3.79×10²⁰ | 50.78 | 0.0102 | 1.344 |
| 600 | 1.13×10²⁰ | 9.83×10²⁰ | 25.39 | 3.13×10⁹ | 1.369 |
| 900 | 2.41×10²⁰ | 1.67×10²¹ | 16.93 | 2.82×10¹³ | 1.388 |

### The Hall effect

With one kind of carrier alone, a Hall measurement gives n/r in place of the carriers' density n. With one time between collisions, the factor r is 1 for a single parabolic band, and departs from it where bands are warped or where light and heavy carriers conduct together. The sums were taken on a mesh of 75×63×33. For each carrier, S is the sum of v²(−∂f/∂E) along an axis, in 1/mₑ, and A is that of the slopes times the band's curvature in the plane of two axes, in 1/mₑ². For a field along axis 3, r₃ = A₁₂/(S₁S₂), and likewise for the others. None is given where the carriers would have to move along an axis with a mass over 3, since they would hop. A time that changes with energy would raise r. The fit and these sums took 7 s on 16 CPUs (Intel Xeon).

For electrons, axes 1, 2 and 3 lie along (−0.94, 0.34, 0.00), (0.34, 0.94, 0.05) and [0 −1 2].

| T (K) | Per cm³ | S₁ | S₂ | S₃ | A₂₃ | A₁₃ | A₁₂ | r₃ |
| --- | --- | --- | --- | --- | --- | --- | --- | --- |
| 300 | 10¹⁷ | 2.121 | 1.396 | 0.1171 | 0.1772 | 0.2583 | 2.979 | 1.01 |
| 300 | 10¹⁹ | 2.095 | 1.388 | 0.1140 | 0.1729 | 0.2491 | 2.927 | 1.01 |
| 300 | 10²⁰ | 1.874 | 1.333 | 0.09355 | 0.1430 | 0.1877 | 2.504 | 1.00 |
| 600 | 10¹⁷ | 1.545 | 1.260 | 0.07029 | 0.1010 | 0.1350 | 1.977 | 1.02 |
| 600 | 10¹⁹ | 1.529 | 1.257 | 0.06904 | 0.09895 | 0.1317 | 1.950 | 1.01 |
| 600 | 10²⁰ | 1.401 | 1.227 | 0.05904 | 0.08228 | 0.1060 | 1.731 | 1.01 |
| 900 | 10¹⁷ | 1.097 | 1.119 | 0.04472 | 0.05779 | 0.07377 | 1.275 | 1.04 |
| 900 | 10¹⁹ | 1.088 | 1.117 | 0.04419 | 0.05689 | 0.07247 | 1.261 | 1.04 |
| 900 | 10²⁰ | 1.016 | 1.096 | 0.03980 | 0.04946 | 0.06181 | 1.147 | 1.03 |

### Limits

A mass's error bar is its largest change when a tenth of the k-points is left out of the fit. That covers the sampling alone, and not the functional or the model. Along [0 −1 2] the electrons' mass is over 3, so their motion that way would be by hopping, and band transport's values along it aren't to be believed. Spin–orbit coupling is left out of F3-1, though heavy elements make up much of a band edge in the run that relaxed the cell, so that side's mass is uncertain. No Boltzmann mobility is given for holes. The holes' conductivity mass is over 3 electron masses, so they would go only about an atomic spacing between collisions, and band transport doesn't describe them. No Boltzmann mobility is given for electrons. It would need the static permittivity and the elastic constants of this cell from DFT. Whether the crystal can be doped is a question for its defects.

## Thermoelectric transport in Si3SnHgSe9 (F3)

The bands are VASP's, in r²SCAN, with a Hubbard U where the polymorph has one.

The values are those of one ordering, F3-1, which stands for 96% of the polymorph at 300 K. The other orderings are left out, and so is the scattering by disorder. The bands, and any rates of scattering, are those of the calculation of the carriers.

### From the bands alone

The Seebeck coefficient S is the mean entropy that a carrier takes with it, over its charge. It depends on how the time between collisions changes with energy, and not on its size, so with few carriers, all of one kind, the bands nearly settle it. Rigid bands are filled to each doping. Two simple models show how much it hangs on the scattering: one time for all carriers, and a rate in proportion to the density of states, as sound waves give. σ/τ is the conductivity for each second of that one time. A mean S is tr(σS)/tr σ, in which each direction counts by its conductivity, so off-diagonal terms can put it outside the three entries shown. The second model's rate can turn the sign of S, which is that model's doing and no prediction. Where heat excites about as many carriers as the doping gives, electrons and holes cancel in S, which then hangs on the gap and on the ratio of their times.

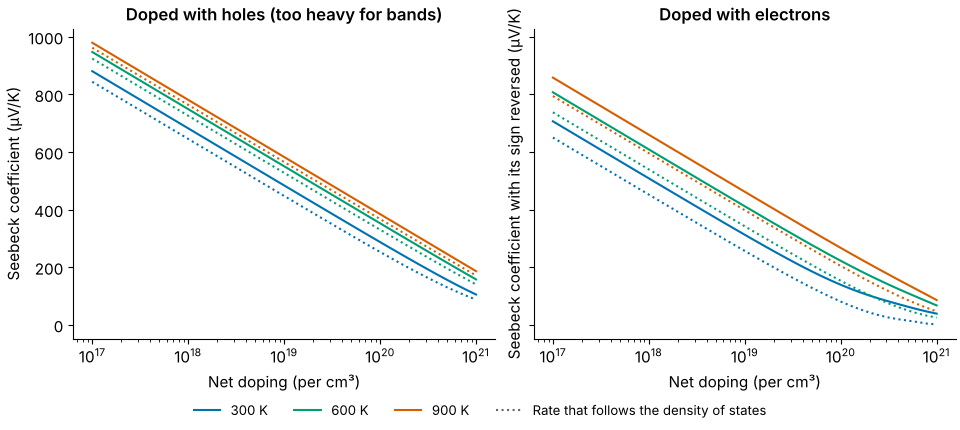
The Seebeck coefficient of Si3SnHgSe9 (F3) from its bands alone, for grains side by side. Solid lines give every carrier the same time between collisions, and dotted ones a rate of scattering in proportion to the density of states. Where the carriers are too heavy for bands, the values are only formal.

With holes, which are too heavy for band transport, so that these are formal values, BoltzTraP2's sums give the following, with S in μV/K:

| T (K) | Net doping per cm³ | Fermi level into the band (eV) | S xx | S yy | S zz | Mean S | Mean S in the second model | σ/τ (S/(m s)) |
| --- | --- | --- | --- | --- | --- | --- | --- | --- |
| 300 | 10¹⁷ | −0.213 | +878 | +901 | +862 | +881 | +844 | 4.51×10¹⁴ |
| 300 | 3×10¹⁷ | −0.185 | +784 | +806 | +767 | +786 | +749 | 1.35×10¹⁵ |
| 300 | 10¹⁸ | −0.153 | +680 | +703 | +663 | +682 | +646 | 4.51×10¹⁵ |
| 300 | 3×10¹⁸ | −0.125 | +585 | +608 | +569 | +588 | +551 | 1.35×10¹⁶ |
| 300 | 10¹⁹ | −0.094 | +482 | +504 | +465 | +484 | +448 | 4.50×10¹⁶ |
| 300 | 3×10¹⁹ | −0.065 | +387 | +410 | +371 | +390 | +354 | 1.34×10¹⁷ |
| 300 | 10²⁰ | −0.032 | +285 | +305 | +269 | +287 | +253 | 4.37×10¹⁷ |
| 300 | 3×10²⁰ | +0.001 | +196 | +210 | +179 | +196 | +166 | 1.24×10¹⁸ |
| 300 | 10²¹ | +0.050 | +122 | +102 | +99 | +105 | +87 | 3.47×10¹⁸ |
| 600 | 10¹⁷ | −0.475 | +964 | +940 | +947 | +947 | +924 | 3.25×10¹⁴ |
| 600 | 3×10¹⁷ | −0.418 | +869 | +846 | +852 | +853 | +830 | 9.74×10¹⁴ |
| 600 | 10¹⁸ | −0.356 | +766 | +742 | +748 | +749 | +726 | 3.25×10¹⁵ |
| 600 | 3×10¹⁸ | −0.299 | +671 | +647 | +654 | +654 | +631 | 9.74×10¹⁵ |
| 600 | 10¹⁹ | −0.237 | +567 | +543 | +550 | +551 | +528 | 3.24×10¹⁶ |
| 600 | 3×10¹⁹ | −0.180 | +473 | +448 | +456 | +456 | +433 | 9.70×10¹⁶ |
| 600 | 10²⁰ | −0.116 | +370 | +344 | +353 | +353 | +330 | 3.20×10¹⁷ |
| 600 | 3×10²⁰ | −0.055 | +277 | +248 | +261 | +259 | +238 | 9.32×10¹⁷ |
| 600 | 10²¹ | +0.022 | +180 | +140 | +165 | +158 | +140 | 2.82×10¹⁸ |
| 900 | 10¹⁷ | −0.754 | +996 | +967 | +986 | +980 | +962 | 2.56×10¹⁴ |
| 900 | 3×10¹⁷ | −0.669 | +901 | +872 | +891 | +885 | +868 | 7.69×10¹⁴ |
| 900 | 10¹⁸ | −0.575 | +797 | +769 | +787 | +781 | +764 | 2.56×10¹⁵ |
| 900 | 3×10¹⁸ | −0.490 | +703 | +674 | +693 | +686 | +669 | 7.69×10¹⁵ |
| 900 | 10¹⁹ | −0.397 | +599 | +570 | +589 | +583 | +565 | 2.56×10¹⁶ |
| 900 | 3×10¹⁹ | −0.311 | +504 | +475 | +494 | +488 | +471 | 7.67×10¹⁶ |
| 900 | 10²⁰ | −0.216 | +401 | +372 | +391 | +384 | +367 | 2.54×10¹⁷ |
| 900 | 3×10²⁰ | −0.128 | +306 | +276 | +297 | +290 | +273 | 7.44×10¹⁷ |
| 900 | 10²¹ | −0.021 | +202 | +171 | +196 | +186 | +171 | 2.30×10¹⁸ |

With four different tenths of the k-points left out of the fit, the mean S at 300 K and 10¹⁹ holes per cm³ is +481.6, +482.7, +482.8 and +481.6.

With electrons, BoltzTraP2's sums give the following, with S in μV/K:

| T (K) | Net doping per cm³ | Fermi level into the band (eV) | S xx | S yy | S zz | Mean S | Mean S in the second model | σ/τ (S/(m s)) |
| --- | --- | --- | --- | --- | --- | --- | --- | --- |
| 300 | 10¹⁷ | −0.151 | −706 | −714 | −683 | −707 | −650 | 3.41×10¹⁵ |
| 300 | 3×10¹⁷ | −0.123 | −611 | −619 | −588 | −612 | −556 | 1.02×10¹⁶ |
| 300 | 10¹⁸ | −0.092 | −507 | −515 | −484 | −509 | −452 | 3.41×10¹⁶ |
| 300 | 3×10¹⁸ | −0.063 | −413 | −421 | −390 | −414 | −358 | 1.02×10¹⁷ |
| 300 | 10¹⁹ | −0.030 | −311 | −320 | −288 | −313 | −256 | 3.38×10¹⁷ |
| 300 | 3×10¹⁹ | +0.004 | −222 | −232 | −199 | −224 | −167 | 9.93×10¹⁷ |
| 300 | 10²⁰ | +0.052 | −135 | −149 | −106 | −139 | −81 | 3.10×10¹⁸ |
| 300 | 3×10²⁰ | +0.115 | −74 | −99 | −27 | −83 | −27 | 7.99×10¹⁸ |
| 300 | 10²¹ | +0.218 | −8 | −61 | −24 | −39 | −1 | 1.86×10¹⁹ |
| 600 | 10¹⁷ | −0.364 | −793 | −830 | −759 | −807 | −738 | 2.70×10¹⁵ |
| 600 | 3×10¹⁷ | −0.307 | −698 | −735 | −664 | −713 | −643 | 8.10×10¹⁵ |
| 600 | 10¹⁸ | −0.244 | −594 | −632 | −561 | −609 | −540 | 2.70×10¹⁶ |
| 600 | 3×10¹⁸ | −0.187 | −500 | −537 | −466 | −515 | −445 | 8.09×10¹⁶ |
| 600 | 10¹⁹ | −0.124 | −397 | −434 | −363 | −412 | −342 | 2.68×10¹⁷ |
| 600 | 3×10¹⁹ | −0.065 | −304 | −342 | −269 | −319 | −250 | 7.93×10¹⁷ |
| 600 | 10²⁰ | +0.007 | −205 | −246 | −170 | −222 | −153 | 2.52×10¹⁸ |
| 600 | 3×10²⁰ | +0.085 | −120 | −169 | −87 | −143 | −77 | 6.74×10¹⁸ |
| 600 | 10²¹ | +0.204 | −31 | −90 | −33 | −67 | −25 | 1.65×10¹⁹ |
| 900 | 10¹⁷ | −0.604 | −836 | −882 | −810 | −858 | −794 | 2.12×10¹⁵ |
| 900 | 3×10¹⁷ | −0.519 | −742 | −788 | −716 | −764 | −700 | 6.37×10¹⁵ |
| 900 | 10¹⁸ | −0.425 | −638 | −684 | −612 | −660 | −596 | 2.12×10¹⁶ |
| 900 | 3×10¹⁸ | −0.340 | −543 | −589 | −517 | −565 | −501 | 6.36×10¹⁶ |
| 900 | 10¹⁹ | −0.246 | −440 | −486 | −414 | −462 | −398 | 2.11×10¹⁷ |
| 900 | 3×10¹⁹ | −0.159 | −345 | −392 | −320 | −368 | −304 | 6.27×10¹⁷ |
| 900 | 10²⁰ | −0.059 | −243 | −291 | −219 | −267 | −205 | 2.02×10¹⁸ |
| 900 | 3×10²⁰ | +0.042 | −152 | −202 | −133 | −179 | −120 | 5.54×10¹⁸ |
| 900 | 10²¹ | +0.183 | −56 | −103 | −58 | −86 | −46 | 1.42×10¹⁹ |

With four different tenths of the k-points left out of the fit, the mean S at 300 K and 10¹⁹ electrons per cm³ is −312.7, −313.0, −312.8 and −311.6.

### Limits

The error bar on a Seebeck coefficient from the bands alone is its largest change when a tenth of the k-points is left out of the fit. That covers the sampling alone, and not the functional or the model. Along [0 −1 2] the electrons' mass is over 3, so their motion that way would be by hopping, and band transport's values along it aren't to be believed. Spin–orbit coupling is left out of F3-1, though heavy elements make up much of a band edge in the run that relaxed the cell, so that side's mass is uncertain. No power factor is given for holes. The holes' conductivity mass is over 3 electron masses, so they would go only about an atomic spacing between collisions, and band transport doesn't describe them. No power factor is given for electrons. It would need the static permittivity and the elastic constants of this cell from DFT. The holes are so heavy that they may hop, and the Seebeck coefficient of a band then doesn't apply. The bands are taken as rigid, and as they are at 0 K. Whether the crystal can be doped so far, or survives these temperatures, isn't decided here.
